# Simulated properties of Li2Cr2AsBr5, polymorph S8 (part 2 of 2)

The nominal charges in Li2Cr2AsBr5 are Li +1, Cr +3, As -3 and Br -1. A structure search gave the polymorphs and their orderings their names. “The learned potential” is the interatomic potential of that search. PET-MAD and PET-OMat are open learned potentials, and are named wherever they're used. Our DFT code, like VASP, is a plane-wave DFT code. These logs supplement a report on the compound, whose other calculations supply the inputs that aren't derived here.

S8, an ordered state, as relaxed in r²SCAN+rVV10 with no U, in fractional coordinates:
P1; a 8.343, b 10.372, c 17.079, α 91.0, β 95.8, γ 109.1
Li 0.315 0.095 0.697
Li 0.608 0.162 0.536
Li 0.661 0.926 0.706
Li 0.952 0.995 0.551
Li 0.982 0.761 0.700
Li 0.277 0.832 0.540
Li 0.326 0.591 0.710
Li 0.622 0.662 0.551
Li 0.651 0.429 0.699
Li 0.942 0.498 0.543
Li 0.996 0.261 0.714
Li 0.289 0.328 0.553
Cr 0.698 0.194 0.876
Cr 0.536 0.217 0.136
Cr 0.568 0.893 0.359
Cr 0.752 0.879 0.126
Cr 0.364 0.859 0.873
Cr 0.214 0.865 0.135
Cr 0.239 0.564 0.377
Cr 0.391 0.560 0.116
Cr 0.035 0.530 0.891
Cr 0.853 0.546 0.125
Cr 0.906 0.230 0.374
Cr 0.069 0.208 0.114
As 0.775 0.124 0.180
As 0.515 0.969 0.080
As 0.478 0.802 0.193
As 0.128 0.623 0.057
As 0.091 0.455 0.170
As 0.829 0.301 0.070
Br 0.333 0.318 0.039
Br 0.656 0.177 0.708
Br 0.990 0.011 0.709
Br 0.378 0.106 0.881
Br 0.615 0.913 0.540
Br 0.685 0.946 0.875
Br 0.280 0.079 0.540
Br 0.272 0.107 0.211
Br 0.585 0.142 0.373
Br 0.892 0.983 0.369
Br 0.006 0.972 0.040
Br 0.322 0.845 0.706
Br 0.655 0.678 0.709
Br 0.044 0.774 0.876
Br 0.281 0.578 0.544
Br 0.350 0.612 0.874
Br 0.949 0.746 0.542
Br 0.948 0.772 0.213
Br 0.254 0.811 0.376
Br 0.560 0.650 0.374
Br 0.658 0.653 0.037
Br 0.989 0.511 0.710
Br 0.324 0.343 0.710
Br 0.712 0.440 0.881
Br 0.948 0.246 0.542
Br 0.019 0.281 0.877
Br 0.614 0.412 0.541
Br 0.599 0.453 0.210
Br 0.918 0.477 0.375
Br 0.225 0.318 0.370
Li has 5 or 6 Br at 2.56–3.08 Å (uncounted ones from 3.09); Cr has 5 or 6 As/Br at 2.52–2.92 Å; As–As contacts of 2.60–2.67 Å.
By those neighbours, the Li polyhedra share corners and edges with one another and form sheets; the Cr polyhedra share corners and edges with one another and form sheets. All the bonds between cations and anions together form a three-dimensional network.

A calculation below may use another cell or other axes, or relax the structure again.

## Band edges against the vacuum of Li₂Cr₂AsBr₅, polymorph S8

### Set-up

The slabs are cut from polymorph S8, as DFT relaxed it. All the spins start parallel. No other order or filling of the orbitals was tried in the slabs. Here U is 2.1 eV on Cr, as calculated for polymorph S634. The crystal's cell and atoms were relaxed without U, and are kept. The slabs are those of the surface energies, with the same indices.

A crystal's levels have no zero of their own, so a slab ties them to the vacuum. A thin slab's own levels are moved by its faces and by confinement, so the crystal's edges are carried into it instead, by the potential at the cores of the atoms in its middle. The ionisation energy runs from the valence top to the vacuum, and the electron affinity from the conduction bottom. Both depend on the face, through its dipole.

### The crystal

In r²SCAN+rVV10+U on a 2×2×1 mesh, VASP printed the potential at each atom's core, and the levels at the k-points of the two edges:

```
 average (electrostatic) potential at core
       1 -43.4162       2 -43.5041       3 -43.4931       4 -43.4149       5 -43.4179
       6 -43.4942       7 -43.4906       8 -43.4210       9 -43.4128      10 -43.4933
      11 -43.4978      12 -43.4150      13-100.1641      14-100.0171      15-100.7484
      16-100.2466      17-100.1676      18-100.4773      19-100.1746      20-100.4798
      21-100.7303      22-100.2444      23-100.1709      24-100.0196      25 -39.1015
      26 -39.0954      27 -38.6474      28 -38.6429      29 -39.0921      30 -39.1012
      31 -68.3141      32 -67.7659      33 -67.4554      34 -68.1174      35 -67.7132
      36 -68.1246      37 -67.4695      38 -68.3132      39 -68.2167      40 -68.1554
      41 -68.3370      42 -67.8191      43 -67.4574      44 -68.2080      45 -67.8134
      46 -68.2211      47 -67.4515      48 -68.3842      49 -68.2303      50 -68.2117
      51 -68.3778      52 -67.6961      53 -67.4705      54 -68.1465      55 -67.7718
      56 -68.2069      57 -67.4680      58 -68.3388      59 -68.1430      60 -68.1205

 spin component 1
 k-point     3 :       0.0000    0.5000    0.0000
  band No.  band energies     occupation 
    273       2.1608      1.00000
    274       2.2013      1.00000
    275       2.3114      0.82178
    276       2.4063      0.00019
    277       3.1984      0.00000
    278       3.4488      0.00000

 spin component 1
 k-point     1 :       0.0000    0.0000    0.0000
  band No.  band energies     occupation 
    273       2.1414      1.00000
    274       2.1813      1.00000
    275       2.2428      0.99998
    276       2.3505      0.17797
    277       3.4265      0.00000
    278       3.5429      0.00000
```

The highest filled level is 2.311 eV and the lowest empty one 2.350, on the crystal's own zero. The gap on this mesh is 0.039 eV.

### The (001) face

The slab has 60 atoms in 1 repeat of the crystal, and as cut is 14.5 Å thick. No thicker one was run in DFT.

This is VASP's electrostatic energy of an electron, averaged over planes, on the slab's own zero. Each pair is a height above the slab's middle in Å and the energy in eV.

```
−13.88 4.356; −13.38 4.356; −12.88 4.356; −12.38 4.355; −11.88 4.355; −11.38 4.354; −10.88 4.354; −10.38 4.353; −9.88 4.347; −9.38 4.316; −8.88 4.165; −8.38 3.437; −7.88 −0.075; −7.38 −9.257; −6.88 −11.482; −6.38 −2.909; −5.88 2.448; −5.38 2.702; −4.88 −1.209; −4.38 −8.911; −3.88 −8.959; −3.38 −1.178; −2.88 2.574; −2.38 1.905; −1.88 −4.646; −1.38 −9.768; −0.88 −6.575; −0.38 1.371; 0.12 3.058; 0.62 1.237; 1.12 −7.610; 1.62 −11.779; 2.12 −5.588; 2.62 1.958; 3.12 3.241; 3.62 0.925; 4.12 −3.829; 4.62 −5.444; 5.12 −6.089; 5.62 −9.423; 6.12 −7.681; 6.62 −4.722; 7.12 −4.881; 7.62 −1.664; 8.12 3.040; 8.62 4.344; 9.12 4.618; 9.62 4.675; 10.12 4.688; 10.62 4.691; 11.12 4.693; 11.62 4.694; 12.12 4.695; 12.62 4.695; 13.12 4.696; 13.62 4.696; 14.12 4.696
```

The vacuum level, read 1.5 Å from the cell's edge, is 4.356 eV below the slab and 4.696 above it. It changes by 0.001 eV over the next 0.7 Å inward.

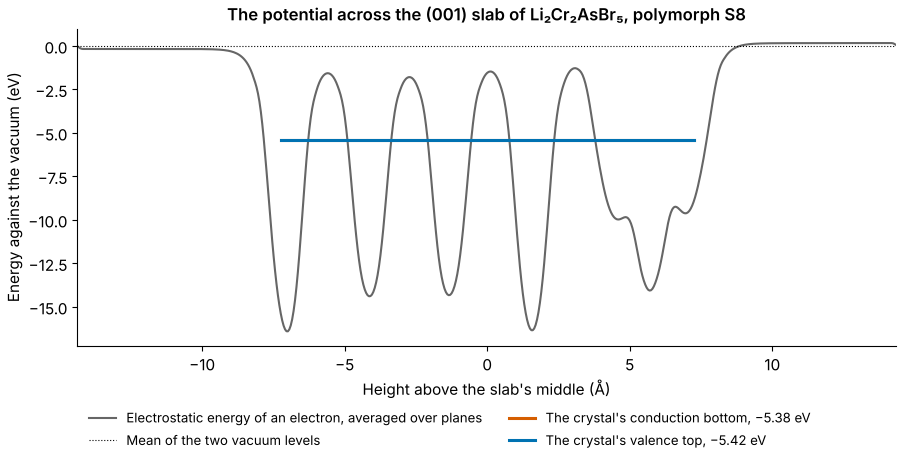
The potential across the (001) slab in r²SCAN+rVV10+U, with the crystal's band edges placed on it. The step at the cell's edge is the dipole correction.

VASP printed the potential at each atom's core, and the levels at the k-points of the slab's highest filled one and its lowest empty one:

```
 average (electrostatic) potential at core
       1 -46.8052       2 -46.7979       3 -46.7935       4 -46.7350       5 -46.7073
       6 -46.6888       7 -46.6213       8 -46.6303       9 -46.6381      10 -46.6831
      11 -46.7224      12 -46.7135      13-103.3076      14-103.2481      15-103.2544
      16-103.3339      17-103.3183      18-104.0882      19-103.0874      20-103.6345
      21-103.6063      22-103.0668      23-103.2602      24-103.0320      25 -41.8671
      26 -42.1462      27 -42.0265      28 -42.1483      29 -42.0821      30 -41.4500
      31 -71.2262      32 -71.1929      33 -71.3503      34 -71.2507      35 -71.2651
      36 -71.3301      37 -71.1120      38 -70.7258      39 -70.7326      40 -70.7257
      41 -71.0350      42 -71.0837      43 -70.9889      44 -70.9206      45 -70.6609
      46 -70.6708      47 -70.6979      48 -70.9350      49 -71.4579      50 -71.2616
      51 -71.4386      52 -71.3873      53 -71.2300      54 -71.3386      55 -71.7061
      56 -71.2296      57 -71.2983      58 -71.4313      59 -71.2388      60 -71.2779

 spin component 1
 k-point     2 :       0.3333    0.0000    0.0000
  band No.  band energies     occupation 
    273      -1.0067      1.00000
    274      -0.9843      1.00000
    275      -0.8432      0.99998
    276      -0.6662      0.00001
    277       0.1442      0.00000
    278       0.4934      0.00000
```

The potential at each atom's core, in eV, is compared with that at the same site of the crystal. The atoms marked as inner give the shift between the two zeros, and the others show how far the face's influence reaches.

| Atom | Height (Å) | In the slab | In the crystal | Shift | Inner |
| --- | --- | --- | --- | --- | --- |
| Br 32 | −7.11 | −71.193 | −68.121 | −3.072 |  |
| Br 33 | −7.10 | −71.350 | −68.217 | −3.134 |  |
| Br 31 | −7.09 | −71.226 | −68.155 | −3.071 |  |
| Br 34 | −7.09 | −71.251 | −68.212 | −3.039 |  |
| Br 35 | −7.08 | −71.265 | −68.143 | −3.122 |  |
| Br 36 | −7.07 | −71.330 | −68.230 | −3.100 |  |
| Cr 13 | −6.96 | −103.308 | −100.748 | −2.559 |  |
| Cr 15 | −6.96 | −103.254 | −100.175 | −3.080 |  |
| Cr 14 | −6.95 | −103.248 | −100.171 | −3.077 |  |
| Li 1 | −4.31 | −46.805 | −43.504 | −3.301 |  |
| Li 2 | −4.24 | −46.798 | −43.494 | −3.304 |  |
| Br 38 | −4.17 | −70.726 | −67.469 | −3.256 |  |
| Br 39 | −4.16 | −70.733 | −67.468 | −3.265 |  |
| Br 40 | −4.14 | −70.726 | −67.451 | −3.274 |  |
| Li 3 | −4.14 | −46.794 | −43.493 | −3.300 |  |
| Br 41 | −4.14 | −71.035 | −67.772 | −3.263 |  |
| Br 42 | −4.12 | −71.084 | −67.813 | −3.270 |  |
| Br 37 | −4.11 | −71.112 | −67.713 | −3.399 |  |
| Li 4 | −4.03 | −46.735 | −43.421 | −3.314 |  |
| Li 5 | −3.99 | −46.707 | −43.415 | −3.292 |  |
| Li 6 | −3.95 | −46.689 | −43.415 | −3.274 |  |
| Li 7 | −1.50 | −46.621 | −43.416 | −3.205 | yes |
| Li 8 | −1.47 | −46.630 | −43.413 | −3.218 | yes |
| Li 9 | −1.45 | −46.638 | −43.418 | −3.220 | yes |
| Br 43 | −1.36 | −70.989 | −67.819 | −3.170 | yes |
| Li 10 | −1.36 | −46.683 | −43.493 | −3.190 | yes |
| Br 44 | −1.32 | −70.921 | −67.766 | −3.155 | yes |
| Br 45 | −1.31 | −70.661 | −67.457 | −3.203 | yes |
| Br 46 | −1.31 | −70.671 | −67.455 | −3.215 | yes |
| Br 47 | −1.29 | −70.698 | −67.471 | −3.227 | yes |
| Li 11 | −1.29 | −46.722 | −43.491 | −3.232 | yes |
| Br 48 | −1.28 | −70.935 | −67.696 | −3.239 | yes |
| Li 12 | −1.23 | −46.714 | −43.498 | −3.216 | yes |
| Cr 16 | 1.48 | −103.334 | −100.168 | −3.166 | yes |
| Br 49 | 1.50 | −71.458 | −68.221 | −3.237 | yes |
| Br 50 | 1.52 | −71.262 | −68.125 | −3.137 | yes |
| Cr 17 | 1.53 | −103.318 | −100.164 | −3.154 | yes |
| Br 51 | 1.53 | −71.439 | −68.208 | −3.231 | yes |
| Br 52 | 1.55 | −71.387 | −68.207 | −3.180 | yes |
| Br 53 | 1.61 | −71.230 | −68.117 | −3.113 | yes |
| Br 54 | 1.61 | −71.339 | −68.147 | −3.192 | yes |
| Cr 18 | 1.79 | −104.088 | −100.730 | −3.358 | yes |
| Br 55 | 4.25 | −71.706 | −68.378 | −3.328 |  |
| Br 57 | 4.28 | −71.298 | −68.337 | −2.961 |  |
| Br 56 | 4.30 | −71.230 | −68.314 | −2.916 |  |
| As 25 | 4.59 | −41.867 | −38.643 | −3.224 |  |
| As 26 | 4.83 | −42.146 | −39.101 | −3.045 |  |
| As 27 | 4.96 | −42.026 | −39.095 | −2.931 |  |
| Cr 20 | 5.52 | −103.635 | −100.480 | −3.155 |  |
| Cr 19 | 5.56 | −103.087 | −100.020 | −3.068 |  |
| Cr 22 | 5.70 | −103.067 | −100.247 | −2.820 |  |
| Cr 21 | 5.74 | −103.606 | −100.244 | −3.362 |  |
| Cr 23 | 5.88 | −103.260 | −100.477 | −2.783 |  |
| Cr 24 | 5.94 | −103.032 | −100.017 | −3.015 |  |
| As 28 | 6.50 | −42.148 | −39.092 | −3.056 |  |
| As 29 | 6.68 | −42.082 | −39.102 | −2.981 |  |
| As 30 | 6.87 | −41.450 | −38.647 | −2.803 |  |
| Br 58 | 7.22 | −71.431 | −68.339 | −3.092 |  |
| Br 59 | 7.25 | −71.239 | −68.313 | −2.926 |  |
| Br 60 | 7.27 | −71.278 | −68.384 | −2.894 |  |

The 21 inner atoms' mean shift is −3.203 eV, with a scatter of 0.049 about a slope that, if it went on, would drop 0.02 eV from the middle to a side.

So the crystal's valence top lies at 2.311 + (−3.203) = −0.892 eV on the slab's zero. The ionisation energy is 4.526 − (−0.892) = 5.418 eV, as the mean of 5.25 below and 5.59 above. The electron affinity is that less the gap, 5.418 − 0.039 = 5.379 eV.

To test the mesh, the slab's starting geometry is run on 3×3×1 and on 4×4×1. The cores' potentials and the planar averages, on each in turn:

```
 average (electrostatic) potential at core
       1 -46.7951       2 -46.7814       3 -46.7832       4 -46.6937       5 -46.6948
       6 -46.6862       7 -46.6300       8 -46.6439       9 -46.6523      10 -46.7029
      11 -46.7295      12 -46.7180      13-103.2878      14-103.2772      15-103.2777
      16-103.3692      17-103.3386      18-104.2496      19-103.0325      20-103.3546
      21-103.3434      22-103.0139      23-103.2549      24-102.9810      25 -41.8381
      26 -42.1196      27 -41.9819      28 -42.1291      29 -42.0107      30 -41.2776
      31 -71.2497      32 -71.2251      33 -71.3364      34 -71.2434      35 -71.3026
      36 -71.3326      37 -71.1303      38 -70.7336      39 -70.7381      40 -70.7242
      41 -71.1212      42 -71.1297      43 -71.0409      44 -70.9982      45 -70.6971
      46 -70.6789      47 -70.6948      48 -70.9789      49 -71.5038      50 -71.2929
      51 -71.4838      52 -71.4434      53 -71.2592      54 -71.3692      55 -71.5985
      56 -71.3643      57 -71.3918      58 -71.3569      59 -71.3115      60 -71.3003

−12.88 4.353; −11.38 4.354; −9.88 4.348; −8.38 3.689; −6.88 −11.869; −5.38 2.719; −3.88 −9.315; −2.38 1.852; −0.88 −6.605; 0.62 1.198; 2.12 −5.633; 3.62 0.420; 5.12 −6.348; 6.62 −4.460; 8.12 3.177; 9.62 4.704; 11.12 4.714; 12.62 4.712

 average (electrostatic) potential at core
       1 -46.7973       2 -46.7836       3 -46.7854       4 -46.6959       5 -46.6970
       6 -46.6884       7 -46.6317       8 -46.6458       9 -46.6543      10 -46.7047
      11 -46.7315      12 -46.7199      13-103.2901      14-103.2795      15-103.2800
      16-103.3701      17-103.3395      18-104.2534      19-103.0251      20-103.3652
      21-103.3468      22-103.0085      23-103.2515      24-102.9733      25 -41.8404
      26 -42.1169      27 -41.9793      28 -42.1272      29 -42.0079      30 -41.2788
      31 -71.2524      32 -71.2275      33 -71.3391      34 -71.2461      35 -71.3050
      36 -71.3353      37 -71.1324      38 -70.7359      39 -70.7403      40 -70.7265
      41 -71.1230      42 -71.1316      43 -71.0423      44 -70.9997      45 -70.6991
      46 -70.6808      47 -70.6967      48 -70.9812      49 -71.5068      50 -71.2938
      51 -71.4871      52 -71.4453      53 -71.2598      54 -71.3714      55 -71.6002
      56 -71.3582      57 -71.3894      58 -71.3594      59 -71.3054      60 -71.2951

−12.88 4.356; −11.38 4.355; −9.88 4.347; −8.38 3.686; −6.88 −11.872; −5.38 2.716; −3.88 −9.318; −2.38 1.850; −0.88 −6.607; 0.62 1.197; 2.12 −5.634; 3.62 0.422; 5.12 −6.345; 6.62 −4.457; 8.12 3.179; 9.62 4.706; 11.12 4.715; 12.62 4.712
```

The vacuum level less the inner cores' mean is 4.532 − (−68.785) = 73.317 eV on the first, and 4.534 − (−68.786) = 73.320 on the second.

At each point of the relaxation the driver returned the mean vacuum level and the held cores' mean potential, in eV.

| Point | Vacuum | Cores | Difference |
| --- | --- | --- | --- |
| 1 | 4.532 | −68.785 | 73.317 |
| 2 | 4.526 | −68.749 | 73.275 |

For both energies the error in eV is 0.049 for the inner cores' scatter, 0.021 for the field inside, 0.042 for the last step of the relaxation and 0.003 for the mesh, which combine as √(0.049² + 0.021² + 0.042² + 0.003²) = 0.068. The slab's highest filled level lies 0.05 eV above the crystal's valence top. Within the atoms' spheres it is 74% Cr d, 14% Br p and 8% As p, with 86% on the 38% of the atoms that lie within 2.5 Å of the outermost. The slab's lowest empty level lies 0.19 eV above the crystal's conduction bottom. Within the atoms' spheres it is 73% Cr d, 12% Br p and 11% As p, with 60% on the 38% of the atoms that lie within 2.5 Å of the outermost.

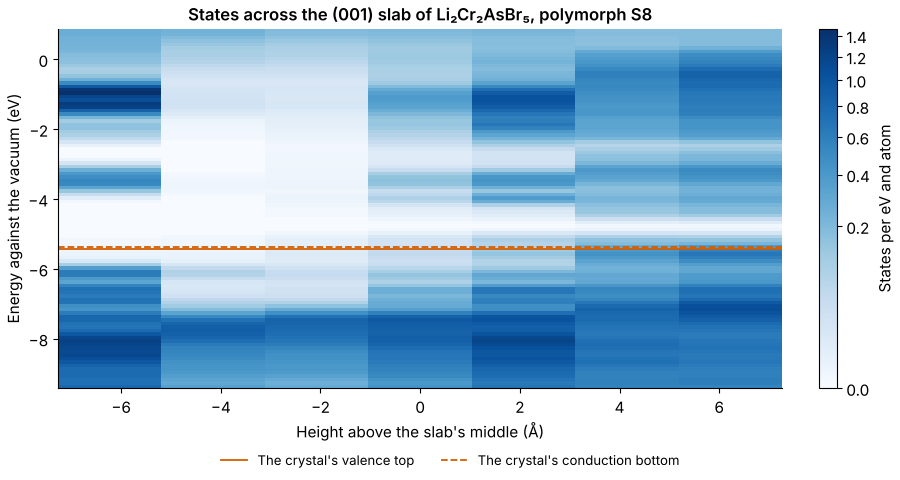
The density of states in slices across the (001) slab in r²SCAN+rVV10+U, counting only what lies within the atoms' spheres, with each atom shared between its two nearest slices. It comes from a 3×3×1 mesh with each level broadened by a Gaussian of 0.1 eV, so edges are blurred and a wide band can show false dips. The colour scale is stretched at its low end, so that faint states show.

These are the states per eV and atom near the edges, by slices of height in Å. Energies are in eV from the crystal's valence top.

| Energy | −7.3 to −5.2 | −5.2 to −3.1 | −3.1 to −1.0 | −1.0 to 1.0 | 1.0 to 3.1 | 3.1 to 5.2 | 5.2 to 7.3 |
| --- | --- | --- | --- | --- | --- | --- | --- |
| −2.35 | 0.771 | 0.901 | 0.782 | 0.861 | 0.895 | 0.672 | 0.677 |
| −2.15 | 0.714 | 0.824 | 0.826 | 0.915 | 0.942 | 0.720 | 0.766 |
| −1.95 | 0.817 | 0.524 | 0.705 | 0.845 | 1.004 | 0.772 | 0.937 |
| −1.75 | 0.430 | 0.194 | 0.277 | 0.359 | 0.476 | 0.848 | 1.094 |
| −1.55 | 0.700 | 0.082 | 0.084 | 0.273 | 0.594 | 0.661 | 0.947 |
| −1.35 | 0.635 | 0.028 | 0.033 | 0.210 | 0.521 | 0.477 | 0.676 |
| −1.15 | 0.715 | 0.015 | 0.025 | 0.258 | 0.663 | 0.538 | 0.730 |
| −0.95 | 0.314 | 0.017 | 0.021 | 0.090 | 0.208 | 0.300 | 0.418 |
| −0.75 | 0.619 | 0.076 | 0.047 | 0.148 | 0.298 | 0.295 | 0.383 |
| −0.55 | 0.367 | 0.053 | 0.027 | 0.066 | 0.126 | 0.235 | 0.297 |
| −0.35 | 0.015 | 0.003 | 0.008 | 0.034 | 0.082 | 0.336 | 0.489 |
| −0.15 | 0.001 | 0.002 | 0.010 | 0.053 | 0.147 | 0.451 | 0.666 |
| 0.05 | 0.000 | 0.001 | 0.005 | 0.027 | 0.077 | 0.278 | 0.382 |
| 0.25 | 0.000 | 0.000 | 0.004 | 0.023 | 0.092 | 0.158 | 0.156 |
| 0.45 | 0.000 | 0.000 | 0.000 | 0.003 | 0.012 | 0.020 | 0.019 |
| 0.65 | 0.000 | 0.000 | 0.000 | 0.000 | 0.000 | 0.000 | 0.000 |
| 0.85 | 0.000 | 0.000 | 0.000 | 0.001 | 0.002 | 0.032 | 0.043 |
| 1.05 | 0.000 | 0.000 | 0.000 | 0.004 | 0.011 | 0.138 | 0.179 |
| 1.25 | 0.000 | 0.000 | 0.001 | 0.021 | 0.087 | 0.173 | 0.222 |
| 1.45 | 0.006 | 0.000 | 0.001 | 0.087 | 0.384 | 0.223 | 0.296 |
| 1.65 | 0.143 | 0.000 | 0.001 | 0.043 | 0.140 | 0.175 | 0.237 |
| 1.85 | 0.516 | 0.001 | 0.001 | 0.155 | 0.406 | 0.219 | 0.301 |
| 2.05 | 0.477 | 0.000 | 0.001 | 0.154 | 0.407 | 0.335 | 0.441 |
| 2.25 | 0.256 | 0.000 | 0.001 | 0.044 | 0.119 | 0.393 | 0.503 |
| 2.45 | 0.018 | 0.000 | 0.001 | 0.008 | 0.024 | 0.210 | 0.271 |

### The (010) face

The slab has 60 atoms in 1 repeat of the crystal, and as cut is 9.1 Å thick. No thicker one was run in DFT.

This is VASP's electrostatic energy of an electron, averaged over planes, on the slab's own zero. Each pair is a height above the slab's middle in Å and the energy in eV.

```
−11.20 3.321; −10.70 3.321; −10.20 3.321; −9.70 3.321; −9.20 3.321; −8.70 3.321; −8.20 3.321; −7.70 3.320; −7.20 3.314; −6.70 3.287; −6.20 3.153; −5.70 2.506; −5.20 0.130; −4.70 −2.675; −4.20 −3.473; −3.70 −4.459; −3.20 −5.261; −2.70 −4.775; −2.20 −3.502; −1.70 −2.856; −1.20 −3.410; −0.70 −4.846; −0.20 −5.820; 0.30 −5.700; 0.80 −4.622; 1.30 −3.164; 1.80 −2.865; 2.30 −3.716; 2.80 −4.945; 3.30 −5.246; 3.80 −4.172; 4.30 −3.572; 4.80 −2.253; 5.30 0.639; 5.80 2.705; 6.30 3.178; 6.80 3.277; 7.30 3.298; 7.80 3.302; 8.30 3.303; 8.80 3.303; 9.30 3.303; 9.80 3.303; 10.30 3.303; 10.80 3.303; 11.30 3.303
```

The vacuum level, read 1.5 Å from the cell's edge, is 3.321 eV below the slab and 3.303 above it. It changes by 0.000 eV over the next 0.7 Å inward.

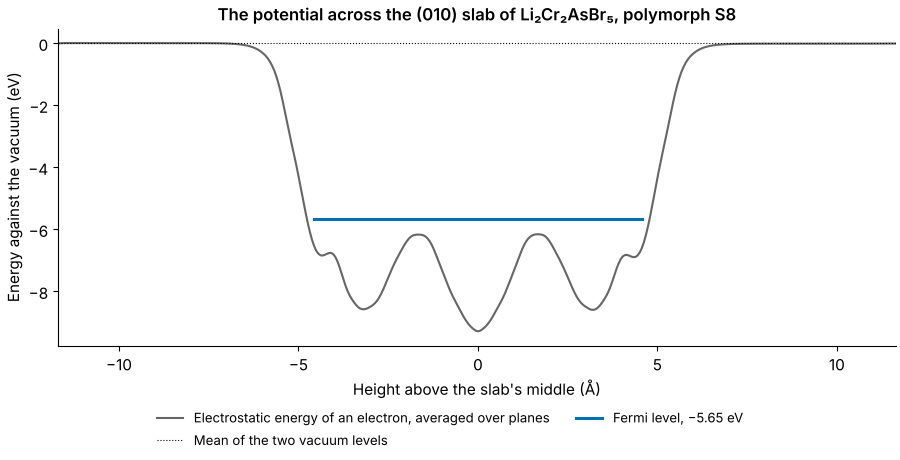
The potential across the (010) slab in r²SCAN+rVV10+U, with its Fermi level.

At each point of the relaxation the driver returned the mean vacuum level and the held cores' mean potential, in eV.

| Point | Vacuum | Cores | Difference |
| --- | --- | --- | --- |
| 1 | 3.322 | −71.362 | 74.684 |
| 2 | 3.312 | −71.319 | 74.631 |

```
 E-fermi :  -2.3381     XC(G=0):  -4.4314     alpha+bet : -3.8495
```

The slab's Fermi level is −2.338 eV, so its work function is 5.66 and 5.64 eV below and above. The crystal has a gap and this slab has none, so the face's own states hold the Fermi level, and it gives no band edges.

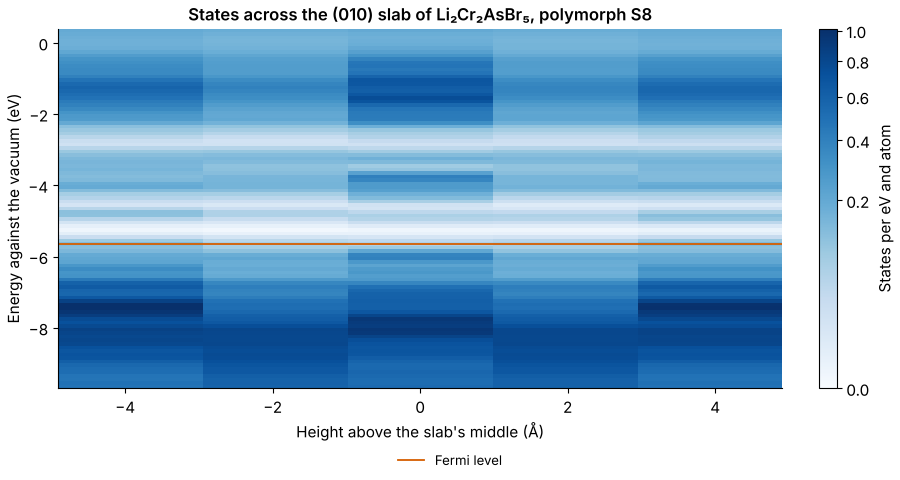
The density of states in slices across the (010) slab in r²SCAN+rVV10+U, counting only what lies within the atoms' spheres, with each atom shared between its two nearest slices. It comes from a 3×2×1 mesh with each level broadened by a Gaussian of 0.1 eV, so edges are blurred and a wide band can show false dips. The colour scale is stretched at its low end, so that faint states show.

### The alignment

| Face | Ionisation energy, r²SCAN+rVV10+U (eV) | Electron affinity (eV) |
| --- | --- | --- |
| (001) | 5.42 | 5.38 |

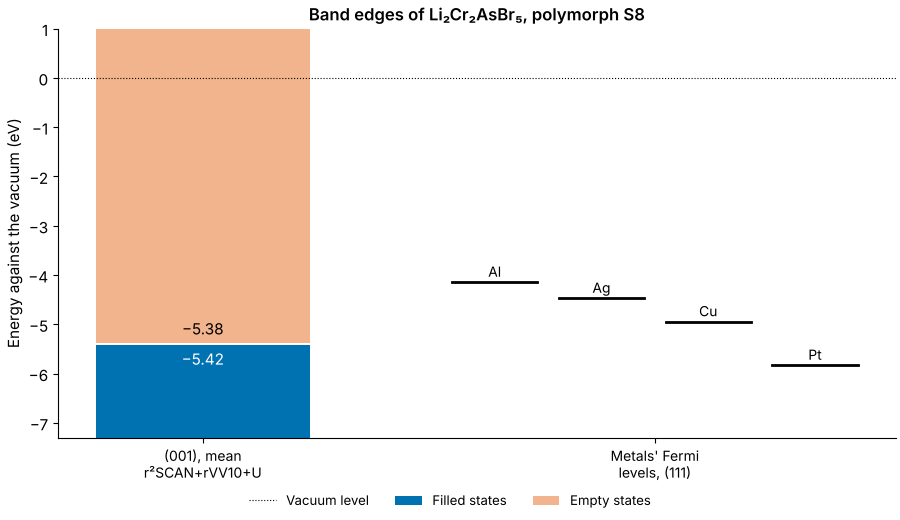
The band edges against the vacuum, face by face, beside the Fermi levels of metals as calculated in r²SCAN+rVV10. A mean is that of a slab's two unlike sides.

In r²SCAN+rVV10+U the (001) slab has no state as much as 0.15 eV inside the crystal's gap, on its k-mesh.

By the Schottky–Mott rule a metal of work function Φ has a barrier of Φ less the affinity for electrons, and of the ionisation energy less Φ for holes. A negative barrier means that carriers spill in. Real interfaces have states of their own, which draw the barriers toward a common value. The metals' work functions come from (111) slabs, calculated in r²SCAN+rVV10 by the same method. For each, the Fermi level and the planar average were:

```
Al, 9 layers, 20×20×1 mesh

 E-fermi :   4.0038     XC(G=0):  -7.6679     alpha+bet : -9.9940

−14.64 8.146; −13.14 8.146; −11.64 8.032; −10.14 3.371; −8.64 −3.695; −7.14 −11.490; −5.64 3.044; −4.14 −6.661; −2.64 −9.401; −1.14 3.188; 0.36 −9.142; 1.86 −6.858; 3.36 3.047; 4.86 −11.383; 6.36 −4.547; 7.86 2.814; 9.36 −13.411; 10.86 7.278; 12.36 8.130; 13.86 8.147; 15.36 8.145
```

So Al has 8.146 − (4.004) = 4.14 eV.

```
Ag, 9 layers, 20×20×1 mesh

 E-fermi :   3.0705     XC(G=0):  -8.9833     alpha+bet : -6.3007

−15.12 7.538; −13.62 7.537; −12.12 7.489; −10.62 5.384; −9.12 −10.134; −7.62 −4.396; −6.12 2.654; −4.62 −13.264; −3.12 0.235; −1.62 −0.237; −0.12 −13.071; 1.38 2.918; 2.88 −5.026; 4.38 −9.917; 5.88 3.656; 7.38 −9.875; 8.88 −4.741; 10.38 3.585; 11.88 7.450; 13.38 7.536; 14.88 7.538
```

So Ag has 7.538 − (3.070) = 4.47 eV.

```
Cu, 10 layers, 22×22×1 mesh

 E-fermi :   1.7365     XC(G=0):  -9.4817     alpha+bet : -7.3724

−14.81 6.679; −13.31 6.674; −11.81 6.627; −10.31 4.255; −8.81 −5.879; −7.31 −8.695; −5.81 −1.137; −4.31 0.255; −2.81 −7.567; −1.31 −7.301; 0.19 0.661; 1.69 −1.623; 3.19 −9.003; 4.69 −5.147; 6.19 1.355; 7.69 −3.765; 9.19 −9.046; 10.69 5.743; 12.19 6.656; 13.69 6.675; 15.19 6.680
```

So Cu has 6.679 − (1.736) = 4.94 eV.

```
Pt, 9 layers, 20×20×1 mesh

 E-fermi :   4.3449     XC(G=0): -10.1580     alpha+bet : -9.2344

−14.69 10.172; −13.19 10.170; −11.69 10.127; −10.19 6.765; −8.69 −10.223; −7.19 −10.721; −5.69 3.965; −4.19 −12.144; −2.69 −10.215; −1.19 3.995; 0.31 −12.902; 1.81 −9.117; 3.31 3.831; 4.81 −13.684; 6.31 −8.427; 7.81 4.113; 9.31 −14.334; 10.81 9.616; 12.31 10.164; 13.81 10.171; 15.31 10.172
```

So Pt has 10.172 − (4.345) = 5.83 eV.

The barriers are those on (001), as the mean of its two sides, in r²SCAN+rVV10+U, whose ionisation energy is 5.42 eV and affinity 5.38 eV.

| Metal | Φ on (111) (eV) | Barrier for electrons (eV) | Barrier for holes (eV) |
| --- | --- | --- | --- |
| Al | 4.14 | −1.24 | 1.28 |
| Ag | 4.47 | −0.91 | 0.95 |
| Cu | 4.94 | −0.44 | 0.47 |
| Pt | 5.83 | 0.45 | −0.41 |

### Wall times

VASP, r²SCAN+rVV10+U: the crystal of 60 atoms on a 2×2×1 mesh took 47 minutes on a machine with 16 CPU cores.

### Result

On (001), the lowest of the faces that give band edges in DFT, the ionisation energy is 5.42 ± 0.07 eV and the electron affinity 5.38 ± 0.07 eV in r²SCAN+rVV10+U, with a gap of 0.04 eV. These are the means of its two unlike sides. The error in eV is 0.049 for the inner cores' scatter, 0.021 for the field inside, 0.042 for the last step of the relaxation and 0.003 for the mesh, which combine as √(0.049² + 0.021² + 0.042² + 0.003²) = 0.068, and leaves out the functional's own.

By the Schottky–Mott rule, which ignores the interface's own states, the barrier for electrons from Al is none, and that for holes from Pt is none. Water's redox levels weren't simulated, so nothing is claimed about splitting it.

### Limits

The faces are clean and in vacuum. Water, adsorbates or another termination add dipoles, which would move these levels. Spin–orbit coupling is left out, and would move an edge that lies on a heavy element. An edge that lies in a shell with a U moves with that U, whose own error isn't in the bar, and multiplets are left out. (010) gives no band edges, since its slab has no gap, so the face's own states set the potential inside it. The relaxation of (001) is unfinished, so its slab's own levels may still move. There is no hybrid correction, since its run on the crystal didn't finish.

## Adsorption of small molecules on Li₂Cr₂AsBr₅, polymorph S8

### Set-up

The slabs are cut from polymorph S8, as DFT relaxed it. Its indices are those of the surface energies.

The adsorption energy is E = E_both − E_slab − E_molecule, which is negative where the molecule binds. It bears on how the crystal takes to air, and on its use as a sensor or a catalyst.

The face is (001), on its best cut, which breaks Cr–As bonds. It is the upper side of the (001) slab, whose other side differs and isn't searched. It is in a slab of 60 atoms whose surface cell is 8.34 by 10.37 Å at 109.1°, with one molecule in it. The sites are searched in PET-MAD, an open machine-learned potential trained on r²SCAN, with the D3 dispersion correction added. D3 alone treats Cr as Cu. In each try the molecule is turned at random, lowered at a random place until it touches, and relaxed together with 0 of the slab's atoms. Those over 4 Å under the top are held. So are the magnetic atoms and their nearest neighbours, out to 1.15 times each one's shortest distance, where PET-OMat had relaxed them, since PET-MAD has no spin. Any binding to them is therefore unsure, in either direction. Water is also started split, as OH and H. A molecule counts as split if its own bonds have changed. After each try the molecule is taken away and the face relaxed again. If that lies over 0.05 eV under the clean face, the molecule has also set off a change of the face, and E_slab is the changed face's energy. A try doesn't count if it gains over 6 eV, if it only swaps an H with the slab, or if the molecule or a piece of it ends over 4.5 Å from the slab.

### The search

PET-MAD returned −270.8470 eV for the clean slab, and the following for the molecules alone.

| Molecule | Energy (eV) | Bonds (Å) |
| --- | --- | --- |
| H₂O | −15.3019 | O–H 0.96, O–H 0.96 |
| CO₂ | −24.7570 | C–O 1.16, C–O 1.16 |
| CO | −16.0395 | O–C 1.13 |
| NH₃ | −20.7768 | N–H 1.01, N–H 1.01, N–H 1.01 |

#### H₂O

The contacts are the shortest distance from each of the molecule's elements to the slab, and name the molecule's atom first. The height is its mean above the face's outermost atom.

| Started | Ended | Energy (eV) | E_slab (eV) | Adsorption energy (eV) | Its bonds (Å) | Closest contacts (Å) | Height (Å) | Face's largest move (Å) | Counts |
| --- | --- | --- | --- | --- | --- | --- | --- | --- | --- |
| whole | whole | −286.4430 | −270.8470 | −0.294 | O–H 0.96, O–H 0.97 | O–As 2.79, H–As 2.80 | 1.55 | 0.00 | yes |
| whole | whole | −286.4427 | −270.8470 | −0.294 | O–H 0.96, O–H 0.97 | H–As 2.77, O–As 2.79 | 1.54 | 0.00 | yes |
| whole | whole | −286.4175 | −270.8470 | −0.269 | O–H 0.96, O–H 0.97 | H–As 2.55, O–As 2.90 | 1.65 | 0.00 | yes |
| whole | whole | −286.3925 | −270.8470 | −0.244 | O–H 0.96, O–H 0.97 | H–As 2.51, O–As 2.98 | 1.80 | 0.00 | yes |
| whole | whole | −286.3689 | −270.8470 | −0.220 | O–H 0.96, O–H 0.97 | H–As 2.76, O–As 2.89 | 1.80 | 0.00 | yes |
| whole | whole | −286.3210 | −270.8470 | −0.172 | O–H 0.96, O–H 0.96 | O–As 2.88, H–Br 2.96 | 2.15 | 0.00 | yes |
| whole | whole | −286.3080 | −270.8470 | −0.159 | O–H 0.96, O–H 0.96 | H–As 3.00, O–As 3.02 | 2.14 | 0.00 | yes |
| whole | whole | −286.3079 | −270.8470 | −0.159 | O–H 0.96, O–H 0.96 | H–As 2.51, O–As 3.46 | 2.16 | 0.00 | yes |
| whole | whole | −286.3025 | −270.8470 | −0.154 | O–H 0.96, O–H 0.96 | H–As 2.52, O–As 3.45 | 2.52 | 0.00 | yes |
| whole | whole | −286.2964 | −270.8470 | −0.148 | O–H 0.96, O–H 0.96 | H–As 2.65, O–Br 3.36 | 2.23 | 0.00 | yes |
| whole | whole | −286.1824 | −270.8470 | −0.033 | O–H 0.96, O–H 0.96 | H–Br 3.02, O–Br 3.67 | 2.88 | 0.00 | yes |
| whole | whole | −286.1728 | −270.8470 | −0.024 | O–H 0.96, O–H 0.96 | H–Br 2.91, O–Br 3.62 | 3.18 | 0.00 | yes |
| whole | whole | −286.1606 | −270.8470 | −0.012 | O–H 0.96, O–H 0.96 | H–Br 3.35, O–Br 3.49 | 3.27 | 0.00 | yes |
| whole | whole | −286.1589 | −270.8470 | −0.010 | O–H 0.96, O–H 0.96 | H–Br 2.76, O–Br 3.56 | 3.03 | 0.00 | yes |
| split | split | −286.0798 | −270.8470 | 0.069 | O–H 0.97 | H–Cr 1.59, O–As 1.96 | 0.20 | 0.00 | yes |
| split | split | −285.8101 | −270.8470 | 0.339 | O–H 0.97 | H–Cr 1.61, O–As 1.82 | 0.84 | 0.00 | yes |
| split | split | −285.7784 | −270.8470 | 0.371 | O–H 0.97 | H–Cr 1.61, O–As 1.82 | 0.77 | 0.00 | yes |
| split | split | −285.7227 | −270.8470 | 0.426 | O–H 0.96 | H–Cr 1.59, O–As 1.86 | 0.61 | 0.00 | yes |
| split | split | −285.6785 | −270.8470 | 0.470 | O–H 0.97 | H–Cr 1.59, O–As 1.99 | 0.22 | 0.00 | yes |
| split | split | −285.6374 | −270.8470 | 0.512 | O–H 0.96 | H–Cr 1.59, O–As 1.86 | 0.69 | 0.00 | yes |
| split | split | −285.6311 | −270.8470 | 0.518 | O–H 0.97 | H–Cr 1.57, O–As 1.81 | 0.92 | 0.00 | yes |
| split | split | −285.5786 | −270.8470 | 0.570 | O–H 0.96 | H–Cr 1.59, O–As 1.85 | 0.78 | 0.00 | yes |
| split | split | −285.5375 | −270.8470 | 0.611 | O–H 0.97 | H–Cr 1.60, O–As 1.87 | 0.68 | 0.00 | yes |
| split | split | −285.4137 | −270.8470 | 0.735 | O–H 0.97 | H–Cr 1.58, O–As 1.82 | 0.98 | 0.00 | yes |
| split | split | −285.3261 | −270.8470 | 0.823 | O–H 0.97 | H–As 1.54, O–As 2.04 | 0.53 | 0.00 | yes |
| split | split | −285.3248 | −270.8470 | 0.824 | O–H 0.97 | H–As 1.54, O–As 2.03 | 0.53 | 0.00 | yes |
| split | split | −283.7770 | −270.8470 | 2.372 | O–H 0.97 | H–Cr 1.65, O–Br 2.57 | 1.12 | 0.00 | yes, though still falling |
| split | split | −283.6093 | −270.8470 | 2.540 | O–H 0.98 | H–Cr 1.60, O–Br 2.44 | 1.16 | 0.00 | yes, though still falling |

#### CO₂

| Started | Ended | Energy (eV) | E_slab (eV) | Adsorption energy (eV) | Its bonds (Å) | Closest contacts (Å) | Height (Å) | Face's largest move (Å) | Counts |
| --- | --- | --- | --- | --- | --- | --- | --- | --- | --- |
| whole | whole | −296.0085 | −270.8470 | −0.405 | C–O 1.16, C–O 1.16 | O–As 3.13, C–Br 3.43 | 2.14 | 0.00 | yes |
| whole | whole | −296.0048 | −270.8470 | −0.401 | C–O 1.16, C–O 1.16 | O–As 3.23, C–As 3.25 | 2.08 | 0.00 | yes |
| whole | whole | −296.0038 | −270.8470 | −0.400 | C–O 1.16, C–O 1.16 | O–As 3.22, C–Br 3.47 | 2.14 | 0.00 | yes |
| whole | whole | −295.9656 | −270.8470 | −0.362 | C–O 1.16, C–O 1.16 | C–As 3.31, O–As 3.45 | 2.40 | 0.00 | yes |
| whole | whole | −295.9592 | −270.8470 | −0.355 | C–O 1.16, C–O 1.16 | C–As 3.22, O–As 3.27 | 2.33 | 0.00 | yes |
| whole | whole | −295.9470 | −270.8470 | −0.343 | C–O 1.16, C–O 1.16 | O–As 3.27, C–As 3.35 | 2.56 | 0.00 | yes |
| whole | whole | −295.9045 | −270.8470 | −0.301 | C–O 1.16, C–O 1.16 | O–Br 3.78, C–Br 3.84 | 3.66 | 0.00 | yes |
| whole | whole | −295.9006 | −270.8470 | −0.297 | C–O 1.16, C–O 1.16 | C–As 3.39, O–As 3.52 | 2.53 | 0.00 | yes |
| whole | whole | −295.8891 | −270.8470 | −0.285 | C–O 1.16, C–O 1.16 | C–Br 3.60, O–Br 3.77 | 3.36 | 0.00 | yes |
| whole | whole | −295.8850 | −270.8470 | −0.281 | C–O 1.16, C–O 1.16 | C–Br 3.64, O–Br 3.65 | 3.57 | 0.00 | yes |
| whole | whole | −295.8744 | −270.8470 | −0.270 | C–O 1.16, C–O 1.16 | O–Br 3.37, C–Br 3.84 | 3.30 | 0.00 | yes |
| whole | whole | −295.8732 | −270.8470 | −0.269 | C–O 1.16, C–O 1.16 | O–As 3.32, C–As 3.44 | 2.73 | 0.00 | yes |
| whole | whole | −295.8527 | −270.8470 | −0.249 | C–O 1.16, C–O 1.16 | O–As 3.62, C–Br 3.77 | 3.26 | 0.00 | yes |
| whole | whole | −295.8432 | −270.8470 | −0.239 | C–O 1.16, C–O 1.16 | O–Br 3.59, C–Br 3.62 | 3.33 | 0.00 | yes |

#### CO

| Started | Ended | Energy (eV) | E_slab (eV) | Adsorption energy (eV) | Its bonds (Å) | Closest contacts (Å) | Height (Å) | Face's largest move (Å) | Counts |
| --- | --- | --- | --- | --- | --- | --- | --- | --- | --- |
| whole | whole | −287.0939 | −270.8470 | −0.208 | O–C 1.13 | C–As 2.99, O–As 3.40 | 2.07 | 0.00 | yes |
| whole | whole | −287.0431 | −270.8470 | −0.157 | O–C 1.13 | O–As 3.16, C–Br 3.56 | 2.20 | 0.00 | yes |
| whole | whole | −287.0397 | −270.8470 | −0.153 | O–C 1.13 | C–As 3.25, O–As 3.43 | 2.32 | 0.00 | yes |
| whole | whole | −287.0358 | −270.8470 | −0.149 | O–C 1.13 | C–As 3.19, O–As 3.68 | 2.61 | 0.00 | yes |
| whole | whole | −287.0351 | −270.8470 | −0.149 | O–C 1.13 | O–As 3.34, C–Br 3.68 | 2.34 | 0.00 | yes |
| whole | whole | −287.0123 | −270.8470 | −0.126 | O–C 1.13 | O–As 3.44, C–As 3.47 | 2.54 | 0.00 | yes |
| whole | whole | −287.0104 | −270.8470 | −0.124 | O–C 1.13 | C–As 3.21, O–As 3.64 | 2.66 | 0.00 | yes |
| whole | whole | −286.9959 | −270.8470 | −0.109 | O–C 1.13 | O–As 3.41, C–Br 3.52 | 2.74 | 0.00 | yes |
| whole | whole | −286.9871 | −270.8470 | −0.101 | O–C 1.13 | C–Br 3.66, O–Br 3.71 | 3.10 | 0.00 | yes |
| whole | whole | −286.9848 | −270.8470 | −0.098 | O–C 1.13 | O–Br 3.75, C–Br 3.76 | 3.02 | 0.00 | yes |
| whole | whole | −286.9560 | −270.8470 | −0.070 | O–C 1.13 | C–Br 3.59, O–Br 3.81 | 3.26 | 0.00 | yes |
| whole | whole | −286.9546 | −270.8470 | −0.068 | O–C 1.13 | O–Br 3.57, C–Br 3.68 | 3.51 | 0.00 | yes |
| whole | whole | −286.9448 | −270.8470 | −0.058 | O–C 1.13 | O–Br 3.53, C–Br 3.78 | 3.31 | 0.00 | yes |
| whole | whole | −286.9420 | −270.8470 | −0.056 | O–C 1.13 | O–Br 3.57, C–Br 4.10 | 3.62 | 0.00 | yes |

#### NH₃

| Started | Ended | Energy (eV) | E_slab (eV) | Adsorption energy (eV) | Its bonds (Å) | Closest contacts (Å) | Height (Å) | Face's largest move (Å) | Counts |
| --- | --- | --- | --- | --- | --- | --- | --- | --- | --- |
| whole | whole | −291.9638 | −270.8470 | −0.340 | N–H 1.01, N–H 1.01, N–H 1.01 | N–As 2.67, H–As 3.12 | 1.95 | 0.00 | yes |
| whole | whole | −291.9512 | −270.8470 | −0.327 | N–H 1.01, N–H 1.01, N–H 1.01 | N–As 2.68, H–As 2.89 | 1.95 | 0.00 | yes |
| whole | whole | −291.9311 | −270.8470 | −0.307 | N–H 1.01, N–H 1.01, N–H 1.01 | N–As 2.76, H–As 2.78 | 1.89 | 0.00 | yes |
| whole | whole | −291.7878 | −270.8470 | −0.164 | N–H 1.01, N–H 1.01, N–H 1.01 | H–As 2.68, N–As 3.59 | 2.36 | 0.00 | yes |
| whole | whole | −291.7797 | −270.8470 | −0.156 | N–H 1.01, N–H 1.01, N–H 1.01 | H–As 2.88, N–As 3.39 | 2.18 | 0.00 | yes |
| whole | whole | −291.7652 | −270.8470 | −0.141 | N–H 1.01, N–H 1.01, N–H 1.01 | H–As 3.02, N–Br 3.51 | 2.54 | 0.00 | yes |
| whole | whole | −291.7535 | −270.8470 | −0.130 | N–H 1.01, N–H 1.01, N–H 1.01 | H–As 3.07, N–As 3.31 | 2.22 | 0.00 | yes |
| whole | whole | −291.7524 | −270.8470 | −0.129 | N–H 1.01, N–H 1.01, N–H 1.01 | H–As 2.94, N–As 3.38 | 2.66 | 0.00 | yes |
| whole | whole | −291.6920 | −270.8470 | −0.068 | N–H 1.01, N–H 1.01, N–H 1.01 | N–Br 3.57, H–Br 3.59 | 3.53 | 0.00 | yes |
| whole | whole | −291.6875 | −270.8470 | −0.064 | N–H 1.01, N–H 1.01, N–H 1.01 | H–Br 3.16, N–Br 3.74 | 2.85 | 0.00 | yes |
| whole | whole | −291.6870 | −270.8470 | −0.063 | N–H 1.01, N–H 1.01, N–H 1.01 | H–Br 3.38, N–Br 3.62 | 3.48 | 0.00 | yes |
| whole | whole | −291.6862 | −270.8470 | −0.062 | N–H 1.01, N–H 1.01, N–H 1.01 | H–Br 3.16, N–Br 3.81 | 3.20 | 0.00 | yes |
| whole | whole | −291.6484 | −270.8470 | −0.025 | N–H 1.01, N–H 1.01, N–H 1.01 | H–Br 3.23, N–Br 3.62 | 3.71 | 0.00 | yes |
| whole | whole | −291.6402 | −270.8470 | −0.016 | N–H 1.01, N–H 1.01, N–H 1.01 | H–Br 3.27, N–Br 3.91 | 3.35 | 0.00 | yes |

For the most strongly bound try, CO₂, E = −296.0085 − (−270.8470) − (−24.7570) = −0.405 eV. The whole search took 117 s on a machine with 60 CPU cores.

### The check in DFT

These lowest tries are run as they are in r²SCAN+rVV10+U, with a dipole correction, a 600 eV cutoff and a 3×2×1 mesh. Forces remain, since DFT relaxes nothing here and the held atoms never moved. All the spins start parallel. No other order or filling of the orbitals was tried in the slabs. Here U is 2.1 eV on Cr, as calculated for polymorph S634. The crystal's cell and atoms were relaxed without U, and are kept. For the clean slab VASP printed:

```
       N       E                     dE             d eps       ncg     rms          rms(c)
DAV:   1    -0.777362945215E+03   -0.77736E+03   -0.13181E+01  8325   0.169E+01    0.537E+00
DAV:   2    -0.777336410545E+03    0.26535E-01   -0.15400E+00  9525   0.966E+00    0.371E+00
DAV:   3    -0.777350810155E+03   -0.14400E-01   -0.30079E-01  9930   0.350E+00    0.299E+00
DAV:   4    -0.777368680315E+03   -0.17870E-01   -0.31395E-01  8790   0.603E+00    0.265E+00
DAV:   5    -0.777347619157E+03    0.21061E-01   -0.13096E-01  9375   0.335E+00    0.133E+00
DAV:   6    -0.777357314663E+03   -0.96955E-02   -0.12354E-01  9570   0.264E+00    0.133E+00
DAV:   7    -0.777352469261E+03    0.48454E-02   -0.59707E-02  9105   0.229E+00    0.426E-01
DAV:   8    -0.777353291278E+03   -0.82202E-03   -0.88704E-03  9750   0.533E-01    0.291E-01
DAV:   9    -0.777353601883E+03   -0.31061E-03   -0.38595E-03  9255   0.391E-01    0.189E-01
DAV:  10    -0.777354091239E+03   -0.48936E-03   -0.18309E-03  8850   0.214E-01    0.151E-01
DAV:  11    -0.777355183425E+03   -0.10922E-02   -0.27271E-03  7995   0.273E-01    0.122E-01
DAV:  12    -0.777355996204E+03   -0.81278E-03   -0.28755E-03  8685   0.278E-01    0.883E-02
DAV:  13    -0.777356698930E+03   -0.70273E-03   -0.19890E-03  7770   0.238E-01    0.569E-02
DAV:  14    -0.777357259394E+03   -0.56046E-03   -0.15587E-03  7950   0.204E-01    0.420E-02
DAV:  15    -0.777357487665E+03   -0.22827E-03   -0.42722E-04  6540   0.108E-01    0.278E-02
DAV:  16    -0.777357623522E+03   -0.13586E-03   -0.17087E-04  5295   0.761E-02    0.201E-02
DAV:  17    -0.777357805186E+03   -0.18166E-03   -0.95352E-05  4755   0.659E-02    0.137E-02
DAV:  18    -0.777357990897E+03   -0.18571E-03   -0.13253E-04  5130   0.644E-02    0.909E-03
DAV:  19    -0.777358093461E+03   -0.10256E-03   -0.51678E-05  4425   0.628E-02    0.677E-03
DAV:  20    -0.777358213281E+03   -0.11982E-03   -0.45292E-05  4470   0.528E-02    0.574E-03
DAV:  21    -0.777358307447E+03   -0.94166E-04   -0.39483E-05  4350   0.561E-02    0.550E-03
DAV:  22    -0.777358376340E+03   -0.68892E-04   -0.34830E-05  4425   0.511E-02    0.516E-03
DAV:  23    -0.777358425121E+03   -0.48781E-04   -0.34193E-05  4290   0.496E-02
   1 F= -.77735843E+03 E0= -.77735609E+03  d E =-.466155E-02  mag=    46.0000

  FREE ENERGIE OF THE ION-ELECTRON SYSTEM (eV)
  ---------------------------------------------------
  free  energy   TOTEN  =      -777.35842512 eV

  energy  without entropy=     -777.35376357  energy(sigma->0) =     -777.35609435

 dipolmoment           0.000000      0.000000      0.163804 electrons x Angstroem
```

With CO₂:

```
       N       E                     dE             d eps       ncg     rms          rms(c)
DAV:   1    -0.804545909924E+03   -0.80455E+03   -0.22632E+01  9375   0.315E+01    0.171E+01
DAV:   2    -0.802489676464E+03    0.20562E+01   -0.19584E+01  9630   0.318E+01    0.105E+01
DAV:   3    -0.802617098772E+03   -0.12742E+00   -0.13973E+00  9855   0.814E+00    0.593E+00
DAV:   4    -0.802629221975E+03   -0.12123E-01   -0.57347E-01 10200   0.539E+00    0.343E+00
DAV:   5    -0.802637926906E+03   -0.87049E-02   -0.21467E-01 10200   0.312E+00    0.350E+00
DAV:   6    -0.802634449585E+03    0.34773E-02   -0.12414E-01  9825   0.293E+00    0.233E+00
DAV:   7    -0.802627666425E+03    0.67832E-02   -0.20214E-01  9900   0.342E+00    0.110E+00
DAV:   8    -0.802640308067E+03   -0.12642E-01   -0.62796E-02 10320   0.144E+00    0.858E-01
DAV:   9    -0.802644541894E+03   -0.42338E-02   -0.20804E-02 10590   0.986E-01    0.107E+00
DAV:  10    -0.802645749659E+03   -0.12078E-02   -0.15757E-02 10365   0.102E+00    0.710E-01
DAV:  11    -0.802648521103E+03   -0.27714E-02   -0.10643E-02 10650   0.633E-01    0.523E-01
DAV:  12    -0.802651628363E+03   -0.31073E-02   -0.62683E-03 10395   0.480E-01    0.484E-01
DAV:  13    -0.802656027646E+03   -0.43993E-02   -0.15284E-02  9795   0.715E-01    0.306E-01
DAV:  14    -0.802658271230E+03   -0.22436E-02   -0.85224E-03 10155   0.417E-01    0.268E-01
DAV:  15    -0.802659447573E+03   -0.11763E-02   -0.27895E-03  8820   0.274E-01    0.249E-01
DAV:  16    -0.802660948964E+03   -0.15014E-02   -0.54722E-03  8835   0.544E-01    0.126E-01
DAV:  17    -0.802661731991E+03   -0.78303E-03   -0.24974E-03  8775   0.234E-01    0.102E-01
DAV:  18    -0.802662476762E+03   -0.74477E-03   -0.40782E-03  8025   0.339E-01    0.778E-02
DAV:  19    -0.802662883467E+03   -0.40671E-03   -0.95513E-04  7545   0.174E-01    0.474E-02
DAV:  20    -0.802663068470E+03   -0.18500E-03   -0.22730E-04  5835   0.110E-01    0.284E-02
DAV:  21    -0.802663176661E+03   -0.10819E-03   -0.10682E-04  5145   0.736E-02    0.211E-02
DAV:  22    -0.802663329264E+03   -0.15260E-03   -0.12274E-04  4785   0.867E-02    0.140E-02
DAV:  23    -0.802663402480E+03   -0.73217E-04   -0.84222E-05  4635   0.726E-02    0.948E-03
DAV:  24    -0.802663454776E+03   -0.52296E-04   -0.58651E-05  4650   0.456E-02
   1 F= -.80266345E+03 E0= -.80266115E+03  d E =-.461201E-02  mag=    46.0000

  FREE ENERGIE OF THE ION-ELECTRON SYSTEM (eV)
  ---------------------------------------------------
  free  energy   TOTEN  =      -802.66345478 eV

  energy  without entropy=     -802.65884277  energy(sigma->0) =     -802.66114877

 dipolmoment           0.000000      0.000000      0.113158 electrons x Angstroem

 POSITION                                       TOTAL-FORCE (eV/Angst)
 -----------------------------------------------------------------------------------
      1.85576      0.21614     10.32552        -0.026944      0.015550     -0.007195
      5.13754      6.74586     10.33671        -0.002182      0.029395     -0.021125
      3.49886      3.48016     10.39601        -0.010136      0.014150     -0.023214
      0.27284      5.05965     10.53157         0.018605      0.045780      0.010040
      1.91592      8.34223     10.52228         0.018323     -0.017777      0.031633
      6.97014      1.80054     10.56069        -0.009391      0.028591     -0.025606
      4.33348      9.17376     13.00614        -0.017266      0.009881      0.058502
      1.04140      2.65149     13.03816        -0.002854     -0.023514      0.020012
      2.67610      5.89932     13.05589        -0.002742      0.010068      0.005198
     -0.57140      7.51109     13.14919         0.029979      0.009300      0.081127
      6.10871      4.22633     13.22077        -0.008394     -0.016408      0.050605
      4.46854      0.98984     13.27958         0.005457     -0.022789      0.038725
      5.47665      3.31920     23.91609         0.062052      0.013612      0.060459
      4.99827      2.26324     23.84171         0.005816     -0.073075      0.072482
      5.95390      4.37543     23.98316        -0.007997     -0.037004      0.097966
     -0.62451      7.55410      7.63126         0.015438     -0.021623     -0.022116
      4.41684      1.02602      7.68588         0.011819     -0.032784     -0.099541
      6.06335      4.28780      7.66302         0.005990     -0.013349     -0.077267
      5.23630      6.70934     15.98255         0.034762      0.066988      0.058508
      1.93051      0.17900     16.03806        -0.027091     -0.057034      0.039892
      3.57725      3.46487     16.29114        -0.043168      0.039155     -0.023725
      4.60455      0.06368     20.01674         0.084036     -0.053332      0.023246
      6.03488      3.56269     19.91537         0.058580     -0.151313     -0.181620
      1.56434      3.42908     20.23291        -0.131338     -0.122376      0.034793
     -0.32744      6.62424     20.19010         0.038278      0.048898     -0.169171
      3.51925      6.53159     20.37332        -0.005210      0.241557     -0.100238
      0.01913      0.22309     20.44331        -0.038639     -0.143657      0.010816
      3.68313      4.21204     19.01197        -0.017005     -0.072571      0.073001
      2.35534      1.04568     19.30080        -0.242456     -0.132637     -0.059605
     -2.53434      7.59837     19.37637        -0.157483     -0.119425     -0.055765
      3.79147      2.45211     20.90465         0.004710      0.038029     -0.004918
     -1.16391      8.94396     21.07599         0.059315      0.107920      0.251374
      5.82632      5.77679     21.18615         0.038893      0.338982      0.353684
      1.75647      8.40575      7.53604         0.133414     -0.055850     -0.076560
      6.79354      1.87248      7.49276         0.136446     -0.068153     -0.042612
      2.02730      0.17066      7.51773        -0.135303      0.098654     -0.054635
      0.09922      5.13667      7.49445         0.147034     -0.079890     -0.049097
      3.67072      3.44432      7.53711        -0.118955      0.071318     -0.047577
      5.32624      6.71361      7.52539        -0.158175      0.045822     -0.067826
     -0.63733      7.54081     10.42716        -0.002383      0.009493      0.053631
      4.36426      9.17743     10.35923         0.004758      0.000622      0.017941
      1.06436      2.63686     10.37143        -0.001003      0.003156      0.010794
      2.71075      5.90337     10.38165        -0.001724      0.007824      0.011975
      4.40859      1.01453     10.47093        -0.008232     -0.003452      0.014879
      6.05533      4.27079     10.45598         0.003127      0.008971      0.011975
      5.22553      6.71537     13.14829        -0.022123     -0.008135     -0.028521
      1.92145      0.17565     13.18428        -0.014565      0.019084     -0.032586
      0.21781      5.07764     13.19415         0.010253     -0.014251      0.041495
      1.87684      8.34884     13.19982         0.017638     -0.020475      0.045158
      6.93018      1.80110     13.21663         0.016571      0.019558      0.023050
      3.56561      3.43847     13.22347        -0.017023      0.013982      0.098132
      5.95483      4.28150     16.00104         0.090941     -0.135276     -0.026992
     -0.72683      7.55571     16.02296         0.216237     -0.097460     -0.065651
      2.84877      5.86560     16.04020        -0.152930     -0.032259     -0.049950
      4.30739      1.03961     16.05800         0.193499      0.017409     -0.023950
      4.50580      9.11389     16.11445        -0.188108      0.069309     -0.084447
      1.19984      2.59481     16.12054        -0.094686      0.115973     -0.067563
     -0.20182      4.52176     18.69837         0.044249     -0.003149     -0.156433
      6.55824      1.23106     18.75454        -0.011205      0.006446     -0.135156
      1.63494      7.64574     18.77724        -0.016606      0.075085     -0.124067
     -0.36697      2.47764     21.72760         0.039098      0.111996      0.034881
      3.07559      8.85459     21.76671         0.158381     -0.105779      0.025695
      1.51619      5.58072     21.77370        -0.010381     -0.017759      0.243063
 -----------------------------------------------------------------------------------
    total drift:                                0.000771      0.009444      0.022089
```

For CO₂ alone:

```
  FREE ENERGIE OF THE ION-ELECTRON SYSTEM (eV)
  ---------------------------------------------------
  free  energy   TOTEN  =       -25.19075556 eV

  energy  without entropy=      -25.19075556  energy(sigma->0) =      -25.19075556
```

So E = −802.6611 − (−777.3561) − (−25.1908) = −0.114 eV, against PET-MAD's −0.405. The largest force on the molecule's atoms is 0.11 eV/Å.

With NH₃:

```
       N       E                     dE             d eps       ncg     rms          rms(c)
DAV:   1    -0.802878689532E+03   -0.80288E+03   -0.27187E+01  9360   0.447E+01    0.299E+01
DAV:   2    -0.807253953082E+03   -0.43753E+01   -0.19940E+02  9510   0.576E+01    0.458E+01
DAV:   3    -0.796454326788E+03    0.10800E+02   -0.69707E+01  9405   0.469E+01    0.111E+01
DAV:   4    -0.797044850595E+03   -0.59052E+00   -0.35221E+00  9645   0.796E+00    0.854E+00
DAV:   5    -0.797276975837E+03   -0.23213E+00   -0.73752E+00  9975   0.940E+00    0.831E+00
DAV:   6    -0.797453824448E+03   -0.17685E+00   -0.35895E-01  9570   0.397E+00    0.770E+00
DAV:   7    -0.797660525029E+03   -0.20670E+00   -0.73882E-02 10185   0.249E+00    0.634E+00
DAV:   8    -0.797931121995E+03   -0.27060E+00   -0.32928E-01  9525   0.590E+00    0.253E+00
DAV:   9    -0.797849857660E+03    0.81264E-01   -0.44760E-01  9990   0.440E+00    0.181E+00
DAV:  10    -0.797849958042E+03   -0.10038E-03   -0.23154E-01  9960   0.263E+00    0.962E-01
DAV:  11    -0.797827977572E+03    0.21980E-01   -0.34536E-02 10230   0.133E+00    0.723E-01
DAV:  12    -0.797815372021E+03    0.12606E-01   -0.18622E-02 10245   0.711E-01    0.522E-01
DAV:  13    -0.797812105670E+03    0.32664E-02   -0.16850E-02 10065   0.714E-01    0.255E-01
DAV:  14    -0.797809409229E+03    0.26964E-02   -0.77250E-03 10080   0.709E-01    0.191E-01
DAV:  15    -0.797808578340E+03    0.83089E-03   -0.57124E-03  9690   0.476E-01    0.155E-01
DAV:  16    -0.797808729040E+03   -0.15070E-03   -0.32986E-03  9660   0.366E-01    0.114E-01
DAV:  17    -0.797809143860E+03   -0.41482E-03   -0.11970E-03  7905   0.456E-01    0.794E-02
DAV:  18    -0.797809300422E+03   -0.15656E-03   -0.27597E-03  8805   0.390E-01    0.534E-02
DAV:  19    -0.797809609413E+03   -0.30899E-03   -0.25363E-03  8280   0.184E-01    0.556E-02
DAV:  20    -0.797809812575E+03   -0.20316E-03   -0.11871E-04  5535   0.118E-01    0.504E-02
DAV:  21    -0.797810595374E+03   -0.78280E-03   -0.54836E-04  7080   0.210E-01    0.345E-02
DAV:  22    -0.797811061423E+03   -0.46605E-03   -0.89838E-04  7530   0.123E-01    0.325E-02
DAV:  23    -0.797811128026E+03   -0.66603E-04   -0.14266E-04  5490   0.732E-02    0.308E-02
DAV:  24    -0.797811363763E+03   -0.23574E-03   -0.85000E-05  5010   0.690E-02    0.305E-02
DAV:  25    -0.797811651403E+03   -0.28764E-03   -0.20348E-04  5940   0.810E-02    0.188E-02
DAV:  26    -0.797811762185E+03   -0.11078E-03   -0.62403E-05  4980   0.655E-02    0.178E-02
DAV:  27    -0.797811907453E+03   -0.14527E-03   -0.68310E-05  5025   0.594E-02    0.147E-02
DAV:  28    -0.797812032989E+03   -0.12554E-03   -0.47628E-05  5025   0.711E-02    0.119E-02
DAV:  29    -0.797812114491E+03   -0.81502E-04   -0.10833E-04  5475   0.690E-02    0.885E-03
DAV:  30    -0.797812147058E+03   -0.32566E-04   -0.40618E-05  4905   0.719E-02
   1 F= -.79781215E+03 E0= -.79781215E+03  d E =-.931042E-11  mag=    45.9994

  FREE ENERGIE OF THE ION-ELECTRON SYSTEM (eV)
  ---------------------------------------------------
  free  energy   TOTEN  =      -797.81214706 eV

  energy  without entropy=     -797.81214706  energy(sigma->0) =     -797.81214706

 dipolmoment           0.000000      0.000000     -0.396357 electrons x Angstroem

 POSITION                                       TOTAL-FORCE (eV/Angst)
 -----------------------------------------------------------------------------------
      4.75493      1.82417     23.88044         0.078553     -0.060313      0.031949
      5.21744      3.36770     23.52720         0.085566      0.046353      0.033336
      3.67454      3.05976     24.01630        -0.060984      0.050763      0.027773
      1.85576      0.21614     10.32552        -0.025380      0.016775     -0.014500
      5.13754      6.74586     10.33671        -0.002319      0.027021     -0.026313
      3.49886      3.48016     10.39601        -0.008702      0.014020     -0.010105
      0.27284      5.05965     10.53157         0.018301      0.044752      0.005320
      1.91592      8.34223     10.52228         0.017480     -0.017755      0.026204
      6.97014      1.80054     10.56069        -0.010392      0.030597     -0.030659
      4.33348      9.17376     13.00614        -0.020264      0.011180      0.043025
      1.04140      2.65149     13.03816         0.006760     -0.016116      0.013539
      2.67610      5.89932     13.05589        -0.000934     -0.002944      0.000657
     -0.57140      7.51109     13.14919         0.032512      0.005184      0.064064
      6.10871      4.22633     13.22077        -0.017592     -0.021619      0.047260
      4.46854      0.98984     13.27958         0.004594     -0.010105      0.033652
      4.45561      2.70397     23.48302        -0.028510     -0.009144     -0.107554
     -0.62451      7.55410      7.63126         0.016165     -0.021341     -0.025642
      4.41684      1.02602      7.68588         0.011995     -0.032854     -0.099891
      6.06335      4.28780      7.66302         0.006108     -0.013312     -0.077852
      5.23630      6.70934     15.98255         0.014150      0.023126      0.011833
      1.93051      0.17900     16.03806        -0.006161     -0.011689      0.044381
      3.57725      3.46487     16.29114        -0.076118     -0.018473     -0.068501
      4.60455      0.06368     20.01674         0.063742     -0.070588      0.211316
      6.03488      3.56269     19.91537         0.080232     -0.072658     -0.025003
      1.56434      3.42908     20.23291         0.179387     -0.155047      0.383944
     -0.32744      6.62424     20.19010        -0.027204      0.075546     -0.180298
      3.51925      6.53159     20.37332         0.000411      0.031906     -0.182445
      0.01913      0.22309     20.44331         0.075163     -0.158517     -0.164079
      3.68313      4.21204     19.01197        -0.045101      0.070327     -0.096655
      2.35534      1.04568     19.30080        -0.579110     -0.273151     -0.382353
     -2.53434      7.59837     19.37637        -0.171790     -0.129639      0.046901
      3.79147      2.45211     20.90465         0.030691      0.133693     -0.147783
     -1.16391      8.94396     21.07599         0.065919      0.076541      0.249513
      5.82632      5.77679     21.18615         0.066113      0.222266      0.425309
      1.75647      8.40575      7.53604         0.132451     -0.055476     -0.080850
      6.79354      1.87248      7.49276         0.136111     -0.068825     -0.046985
      2.02730      0.17066      7.51773        -0.134506      0.097808     -0.058788
      0.09922      5.13667      7.49445         0.146545     -0.078912     -0.053474
      3.67072      3.44432      7.53711        -0.118506      0.070586     -0.052387
      5.32624      6.71361      7.52539        -0.157102      0.046083     -0.071809
     -0.63733      7.54081     10.42716        -0.003766      0.010842      0.059316
      4.36426      9.17743     10.35923         0.006628     -0.000334      0.024172
      1.06436      2.63686     10.37143        -0.004181     -0.000704      0.014090
      2.71075      5.90337     10.38165        -0.002443      0.013709      0.013966
      4.40859      1.01453     10.47093        -0.008222     -0.008813      0.015461
      6.05533      4.27079     10.45598         0.006969      0.011432      0.012237
      5.22553      6.71537     13.14829        -0.019645     -0.000996     -0.008862
      1.92145      0.17565     13.18428        -0.017315      0.010596     -0.004522
      0.21781      5.07764     13.19415         0.008055     -0.009514      0.048227
      1.87684      8.34884     13.19982         0.016715     -0.020147      0.051283
      6.93018      1.80110     13.21663         0.020639      0.013910      0.030666
      3.56561      3.43847     13.22347        -0.016436      0.015598      0.014495
      5.95483      4.28150     16.00104         0.161295     -0.089931     -0.028206
     -0.72683      7.55571     16.02296         0.210977     -0.091097     -0.039598
      2.84877      5.86560     16.04020        -0.165750      0.054602     -0.045550
      4.30739      1.03961     16.05800         0.188972     -0.060472     -0.029166
      4.50580      9.11389     16.11445        -0.179561      0.064738     -0.058985
      1.19984      2.59481     16.12054        -0.143746      0.070798     -0.050661
     -0.20182      4.52176     18.69837         0.093324     -0.021695     -0.162421
      6.55824      1.23106     18.75454         0.056224      0.023282     -0.117282
      1.63494      7.64574     18.77724        -0.060065      0.187340     -0.090722
     -0.36697      2.47764     21.72760        -0.019809      0.087958      0.252241
      3.07559      8.85459     21.76671         0.106941     -0.006522      0.125203
      1.51619      5.58072     21.77370        -0.014075     -0.050627      0.278566
 -----------------------------------------------------------------------------------
    total drift:                               -0.005719      0.016509      0.181219
```

For NH₃ alone:

```
  FREE ENERGIE OF THE ION-ELECTRON SYSTEM (eV)
  ---------------------------------------------------
  free  energy   TOTEN  =       -20.19720939 eV

  energy  without entropy=      -20.19720939  energy(sigma->0) =      -20.19720939
```

So E = −797.8121 − (−777.3561) − (−20.1972) = −0.259 eV, against PET-MAD's −0.340. The largest force on the molecule's atoms is 0.11 eV/Å.

With H₂O:

```
       N       E                     dE             d eps       ncg     rms          rms(c)
DAV:   1    -0.792916696287E+03   -0.79292E+03   -0.14881E+01  9120   0.207E+01    0.814E+00
DAV:   2    -0.792533667843E+03    0.38303E+00   -0.35433E+00  9840   0.142E+01    0.522E+00
DAV:   3    -0.792558830818E+03   -0.25163E-01   -0.53436E-01 10245   0.502E+00    0.385E+00
DAV:   4    -0.792570709406E+03   -0.11879E-01   -0.11958E-01 10350   0.262E+00    0.290E+00
DAV:   5    -0.792572636987E+03   -0.19276E-02   -0.27827E-01  9675   0.393E+00    0.157E+00
DAV:   6    -0.792579383318E+03   -0.67463E-02   -0.10927E-01 10155   0.159E+00    0.101E+00
DAV:   7    -0.792580388794E+03   -0.10055E-02   -0.27394E-02 10665   0.162E+00    0.458E-01
DAV:   8    -0.792580789189E+03   -0.40039E-03   -0.89693E-03 10350   0.696E-01    0.296E-01
DAV:   9    -0.792580724805E+03    0.64384E-04   -0.41211E-03  9765   0.442E-01    0.201E-01
DAV:  10    -0.792580928730E+03   -0.20392E-03   -0.14932E-03  9375   0.305E-01    0.114E-01
DAV:  11    -0.792581206909E+03   -0.27818E-03   -0.71517E-04  8295   0.171E-01    0.796E-02
DAV:  12    -0.792581738414E+03   -0.53150E-03   -0.97249E-04  8130   0.171E-01    0.515E-02
DAV:  13    -0.792581964106E+03   -0.22569E-03   -0.39101E-04  6525   0.992E-02    0.410E-02
DAV:  14    -0.792582698124E+03   -0.73402E-03   -0.66746E-04  7440   0.132E-01    0.256E-02
DAV:  15    -0.792583044338E+03   -0.34621E-03   -0.34714E-04  6615   0.883E-02    0.213E-02
DAV:  16    -0.792583577979E+03   -0.53364E-03   -0.30902E-04  6285   0.842E-02    0.193E-02
DAV:  17    -0.792583851435E+03   -0.27346E-03   -0.20743E-04  6135   0.790E-02    0.149E-02
DAV:  18    -0.792584298565E+03   -0.44713E-03   -0.16810E-04  6000   0.720E-02    0.122E-02
DAV:  19    -0.792584599775E+03   -0.30121E-03   -0.19434E-04  5955   0.637E-02    0.104E-02
DAV:  20    -0.792584891062E+03   -0.29129E-03   -0.10476E-04  5445   0.539E-02    0.817E-03
DAV:  21    -0.792585046952E+03   -0.15589E-03   -0.61666E-05  5190   0.550E-02    0.531E-03
DAV:  22    -0.792585115158E+03   -0.68206E-04   -0.30286E-05  4785   0.490E-02    0.482E-03
DAV:  23    -0.792585184215E+03   -0.69057E-04   -0.20821E-05  4500   0.458E-02    0.506E-03
DAV:  24    -0.792585242707E+03   -0.58492E-04   -0.18241E-05  4605   0.423E-02
   1 F= -.79258524E+03 E0= -.79258524E+03  d E =-.146760E-04  mag=    46.0000

  FREE ENERGIE OF THE ION-ELECTRON SYSTEM (eV)
  ---------------------------------------------------
  free  energy   TOTEN  =      -792.58524271 eV

  energy  without entropy=     -792.58522803  energy(sigma->0) =     -792.58523537

 dipolmoment           0.000000      0.000000      0.112979 electrons x Angstroem

 POSITION                                       TOTAL-FORCE (eV/Angst)
 -----------------------------------------------------------------------------------
      5.50478      2.51636     23.39057         0.065824     -0.007721      0.087792
      5.02917      3.93341     23.13251        -0.007600      0.082775      0.120222
      1.85576      0.21614     10.32552        -0.026133      0.016474     -0.011368
      5.13754      6.74586     10.33671        -0.002423      0.028053     -0.026002
      3.49886      3.48016     10.39601        -0.009464      0.013872     -0.016269
      0.27284      5.05965     10.53157         0.018861      0.044771      0.007094
      1.91592      8.34223     10.52228         0.018228     -0.017832      0.028287
      6.97014      1.80054     10.56069        -0.009560      0.029437     -0.028333
      4.33348      9.17376     13.00614        -0.018208      0.011394      0.047651
      1.04140      2.65149     13.03816         0.003506     -0.020050      0.016024
      2.67610      5.89932     13.05589        -0.001795      0.001716      0.000408
     -0.57140      7.51109     13.14919         0.031428      0.007887      0.069747
      6.10871      4.22633     13.22077        -0.014202     -0.020237      0.047914
      4.46854      0.98984     13.27958         0.004069     -0.015132      0.035088
      4.72361      3.07644     23.45899         0.077453      0.026480     -0.060885
     -0.62451      7.55410      7.63126         0.015715     -0.022571     -0.024096
      4.41684      1.02602      7.68588         0.012422     -0.032642     -0.095991
      6.06335      4.28780      7.66302         0.005810     -0.013521     -0.075666
      5.23630      6.70934     15.98255         0.023770      0.038936      0.022491
      1.93051      0.17900     16.03806        -0.014472     -0.030582      0.032582
      3.57725      3.46487     16.29114        -0.064986     -0.015614     -0.063453
      4.60455      0.06368     20.01674         0.162545     -0.166215      0.151967
      6.03488      3.56269     19.91537         0.086239     -0.088085     -0.104866
      1.56434      3.42908     20.23291         0.053609     -0.074288      0.392695
     -0.32744      6.62424     20.19010         0.020307      0.036529     -0.165688
      3.51925      6.53159     20.37332        -0.021546      0.056421     -0.127593
      0.01913      0.22309     20.44331        -0.038899     -0.131481     -0.042190
      3.68313      4.21204     19.01197        -0.040805     -0.016116      0.011760
      2.35534      1.04568     19.30080        -0.403750     -0.205154     -0.297126
     -2.53434      7.59837     19.37637        -0.162989     -0.140398      0.030603
      3.79147      2.45211     20.90465        -0.123516      0.084239     -0.265091
     -1.16391      8.94396     21.07599         0.013126      0.108969      0.249686
      5.82632      5.77679     21.18615         0.103410      0.232586      0.389221
      1.75647      8.40575      7.53604         0.132747     -0.055974     -0.075727
      6.79354      1.87248      7.49276         0.136176     -0.068184     -0.041932
      2.02730      0.17066      7.51773        -0.134944      0.097887     -0.053419
      0.09922      5.13667      7.49445         0.146670     -0.079317     -0.048332
      3.67072      3.44432      7.53711        -0.118323      0.071030     -0.047052
      5.32624      6.71361      7.52539        -0.157417      0.045791     -0.066514
     -0.63733      7.54081     10.42716        -0.003156      0.009672      0.056501
      4.36426      9.17743     10.35923         0.005494     -0.000394      0.021250
      1.06436      2.63686     10.37143        -0.003442      0.001422      0.011712
      2.71075      5.90337     10.38165        -0.002139      0.011587      0.012611
      4.40859      1.01453     10.47093        -0.007630     -0.006753      0.014430
      6.05533      4.27079     10.45598         0.005621      0.010593      0.012131
      5.22553      6.71537     13.14829        -0.021135     -0.003847     -0.015827
      1.92145      0.17565     13.18428        -0.016642      0.013551     -0.025643
      0.21781      5.07764     13.19415         0.008807     -0.010673      0.042657
      1.87684      8.34884     13.19982         0.017843     -0.021165      0.046134
      6.93018      1.80110     13.21663         0.019225      0.015860      0.024648
      3.56561      3.43847     13.22347        -0.016556      0.016466      0.042897
      5.95483      4.28150     16.00104         0.136759     -0.104528     -0.028081
     -0.72683      7.55571     16.02296         0.212126     -0.100448     -0.045795
      2.84877      5.86560     16.04020        -0.162792      0.027231     -0.042603
      4.30739      1.03961     16.05800         0.198354     -0.028554     -0.031349
      4.50580      9.11389     16.11445        -0.188179      0.059864     -0.063827
      1.19984      2.59481     16.12054        -0.126929      0.095816     -0.057855
     -0.20182      4.52176     18.69837         0.079628      0.001628     -0.175333
      6.55824      1.23106     18.75454         0.041121      0.000672     -0.133540
      1.63494      7.64574     18.77724        -0.070756      0.206787     -0.102644
     -0.36697      2.47764     21.72760        -0.012644      0.075176      0.205247
      3.07559      8.85459     21.76671         0.160302     -0.000275      0.059323
      1.51619      5.58072     21.77370        -0.014164     -0.083823      0.169316
 -----------------------------------------------------------------------------------
    total drift:                               -0.002512      0.016267      0.134887
```

For H₂O alone:

```
  FREE ENERGIE OF THE ION-ELECTRON SYSTEM (eV)
  ---------------------------------------------------
  free  energy   TOTEN  =       -15.06444121 eV

  energy  without entropy=      -15.06444121  energy(sigma->0) =      -15.06444121
```

So E = −792.5852 − (−777.3561) − (−15.0644) = −0.165 eV, against PET-MAD's −0.294. The largest force on the molecule's atoms is 0.15 eV/Å.

With H₂O, split:

```
       N       E                     dE             d eps       ncg     rms          rms(c)
DAV:   1    -0.792080896558E+03   -0.79208E+03   -0.16718E+01  9165   0.310E+01    0.166E+01
DAV:   2    -0.790262718548E+03    0.18182E+01   -0.38897E+01  9735   0.340E+01    0.848E+00
DAV:   3    -0.790559505557E+03   -0.29679E+00   -0.20379E+00 10005   0.921E+00    0.615E+00
DAV:   4    -0.790514849395E+03    0.44656E-01   -0.50906E-01 10110   0.746E+00    0.357E+00
DAV:   5    -0.790508077526E+03    0.67719E-02   -0.34363E-01 10245   0.534E+00    0.208E+00
DAV:   6    -0.790508851754E+03   -0.77423E-03   -0.11607E-01 10335   0.187E+00    0.136E+00
DAV:   7    -0.790490544794E+03    0.18307E-01   -0.69130E-02 10230   0.197E+00    0.549E-01
DAV:   8    -0.790489506118E+03    0.10387E-02   -0.38589E-02  9750   0.772E-01    0.397E-01
DAV:   9    -0.790486910730E+03    0.25954E-02   -0.49960E-03  9405   0.564E-01    0.224E-01
DAV:  10    -0.790485660326E+03    0.12504E-02   -0.26574E-03  9465   0.317E-01    0.128E-01
DAV:  11    -0.790484778187E+03    0.88214E-03   -0.16003E-03  8985   0.260E-01    0.745E-02
DAV:  12    -0.790484904599E+03   -0.12641E-03   -0.15142E-03  8475   0.222E-01    0.533E-02
DAV:  13    -0.790485215812E+03   -0.31121E-03   -0.42283E-04  6930   0.152E-01    0.410E-02
DAV:  14    -0.790485700709E+03   -0.48490E-03   -0.93310E-04  7470   0.179E-01    0.299E-02
DAV:  15    -0.790486207931E+03   -0.50722E-03   -0.10589E-03  8145   0.132E-01    0.236E-02
DAV:  16    -0.790486578191E+03   -0.37026E-03   -0.18292E-04  5790   0.847E-02    0.187E-02
DAV:  17    -0.790487065199E+03   -0.48701E-03   -0.25730E-04  6390   0.845E-02    0.152E-02
DAV:  18    -0.790487570954E+03   -0.50575E-03   -0.23545E-04  6420   0.812E-02    0.140E-02
DAV:  19    -0.790487839855E+03   -0.26890E-03   -0.14680E-04  5505   0.600E-02    0.121E-02
DAV:  20    -0.790488119191E+03   -0.27934E-03   -0.12265E-04  5655   0.551E-02    0.912E-03
DAV:  21    -0.790488268321E+03   -0.14913E-03   -0.45627E-05  4980   0.495E-02    0.660E-03
DAV:  22    -0.790488359889E+03   -0.91568E-04   -0.40343E-05  4875   0.513E-02    0.550E-03
DAV:  23    -0.790488424356E+03   -0.64467E-04   -0.28252E-05  4755   0.513E-02    0.452E-03
DAV:  24    -0.790488511356E+03   -0.87000E-04   -0.18053E-05  4665   0.574E-02    0.325E-03
DAV:  25    -0.790488546138E+03   -0.34781E-04   -0.22978E-05  4650   0.423E-02
   1 F= -.79048855E+03 E0= -.79048736E+03  d E =-.236328E-02  mag=    44.0722

  FREE ENERGIE OF THE ION-ELECTRON SYSTEM (eV)
  ---------------------------------------------------
  free  energy   TOTEN  =      -790.48854614 eV

  energy  without entropy=     -790.48618286  energy(sigma->0) =     -790.48736450

 dipolmoment           0.000000      0.000000     -0.066454 electrons x Angstroem

 POSITION                                       TOTAL-FORCE (eV/Angst)
 -----------------------------------------------------------------------------------
      3.69270      0.51634     22.53007        -0.033780     -0.034108     -0.032844
      5.65911      3.83335     21.43634        -0.373354      0.290997      0.776741
      1.85576      0.21614     10.32552        -0.024967      0.016298     -0.015912
      5.13754      6.74586     10.33671        -0.001556      0.027152     -0.028388
      3.49886      3.48016     10.39601        -0.008432      0.013415     -0.016008
      0.27284      5.05965     10.53157         0.017938      0.044984      0.003904
      1.91592      8.34223     10.52228         0.017205     -0.017374      0.025446
      6.97014      1.80054     10.56069        -0.010649      0.030225     -0.033090
      4.33348      9.17376     13.00614        -0.019495      0.009544      0.046007
      1.04140      2.65149     13.03816         0.005781     -0.017593      0.011014
      2.67610      5.89932     13.05589        -0.000726      0.001000      0.012151
     -0.57140      7.51109     13.14919         0.031894      0.006202      0.065497
      6.10871      4.22633     13.22077        -0.015951     -0.019715      0.041414
      4.46854      0.98984     13.27958         0.004122     -0.013966      0.026124
      4.37353      0.90895     21.95948         0.078837      0.010332     -0.195162
     -0.62451      7.55410      7.63126         0.015855     -0.022130     -0.017120
      4.41684      1.02602      7.68588         0.012226     -0.032603     -0.095343
      6.06335      4.28780      7.66302         0.005995     -0.013521     -0.072584
      5.23630      6.70934     15.98255        -0.008307      0.035412      0.032597
      1.93051      0.17900     16.03806        -0.032817     -0.042906      0.036138
      3.57725      3.46487     16.29114        -0.074502      0.132705      0.030132
      4.60455      0.06368     20.01674         0.200229     -0.463035      1.649496
      6.03488      3.56269     19.91537        -0.192142     -0.641630     -0.307857
      1.56434      3.42908     20.23291         0.004778     -0.095338      0.551926
     -0.32744      6.62424     20.19010        -0.114172      0.039655     -0.208018
      3.51925      6.53159     20.37332         0.223116     -0.000544     -0.272932
      0.01913      0.22309     20.44331        -0.031717     -0.236679      0.046772
      3.68313      4.21204     19.01197        -0.139687      0.723813     -0.516480
      2.35534      1.04568     19.30080        -0.371559     -0.271181     -0.252590
     -2.53434      7.59837     19.37637        -0.154860      0.330132     -0.147421
      3.79147      2.45211     20.90465         0.338979      0.643992     -0.225521
     -1.16391      8.94396     21.07599        -0.428963     -0.299785     -0.184565
      5.82632      5.77679     21.18615        -0.046891      0.081645      0.528286
      1.75647      8.40575      7.53604         0.132603     -0.055352     -0.076294
      6.79354      1.87248      7.49276         0.135687     -0.067943     -0.042537
      2.02730      0.17066      7.51773        -0.134314      0.098019     -0.054183
      0.09922      5.13667      7.49445         0.146036     -0.079564     -0.049007
      3.67072      3.44432      7.53711        -0.117856      0.070655     -0.047544
      5.32624      6.71361      7.52539        -0.157154      0.045217     -0.067285
     -0.63733      7.54081     10.42716        -0.003421      0.010365      0.057905
      4.36426      9.17743     10.35923         0.006374     -0.000155      0.024515
      1.06436      2.63686     10.37143        -0.004232      0.000319      0.014438
      2.71075      5.90337     10.38165        -0.002185      0.012216      0.014902
      4.40859      1.01453     10.47093        -0.007559     -0.008085      0.014451
      6.05533      4.27079     10.45598         0.006306      0.010894      0.012272
      5.22553      6.71537     13.14829        -0.016471     -0.002785     -0.015609
      1.92145      0.17565     13.18428        -0.016317      0.014522     -0.016989
      0.21781      5.07764     13.19415         0.005851     -0.012139      0.045675
      1.87684      8.34884     13.19982         0.015927     -0.017259      0.047136
      6.93018      1.80110     13.21663         0.019463      0.015951      0.029487
      3.56561      3.43847     13.22347        -0.015400      0.009365      0.030300
      5.95483      4.28150     16.00104         0.140302     -0.109843     -0.011449
     -0.72683      7.55571     16.02296         0.217517     -0.096032     -0.050224
      2.84877      5.86560     16.04020        -0.165225      0.049674     -0.141847
      4.30739      1.03961     16.05800         0.201034     -0.052937     -0.026151
      4.50580      9.11389     16.11445        -0.189373      0.067657     -0.076624
      1.19984      2.59481     16.12054        -0.130924      0.093080     -0.052291
     -0.20182      4.52176     18.69837         0.028313      0.055653     -0.229558
      6.55824      1.23106     18.75454         0.159189      0.226972     -0.254774
      1.63494      7.64574     18.77724        -0.124257      0.256963     -0.263723
     -0.36697      2.47764     21.72760         0.282116     -0.022795      0.040388
      3.07559      8.85459     21.76671         0.721927     -0.576443     -0.261093
      1.51619      5.58072     21.77370        -0.006388     -0.151582      0.143902
 -----------------------------------------------------------------------------------
    total drift:                               -0.004307      0.018599      0.201415
```

So E = −790.4874 − (−777.3561) − (−15.0644) = 1.933 eV, against PET-MAD's 0.069. The largest force on the molecule's atoms is 0.91 eV/Å.

### Result

| Molecule | PET-MAD (eV) | DFT at that geometry, where checked (eV) | Closest contacts (Å) |
| --- | --- | --- | --- |
| CO₂ | −0.40 | −0.11 | O–As 3.13, C–Br 3.43 |
| NH₃ | −0.34 | −0.26 | N–As 2.67, H–As 3.12 |
| H₂O | −0.29 | −0.16 | O–As 2.79, H–As 2.80 |
| CO | −0.21 |  | C–As 2.99, O–As 3.40 |
| H₂O, split | 0.07 | 1.93 | H–Cr 1.59, O–As 1.96 |

DFT differs from PET-MAD by +0.29, +0.08, +0.13 and +1.86 eV. The largest in size, 1.86 eV, is taken as PET-MAD's error bar for the molecules that were checked.

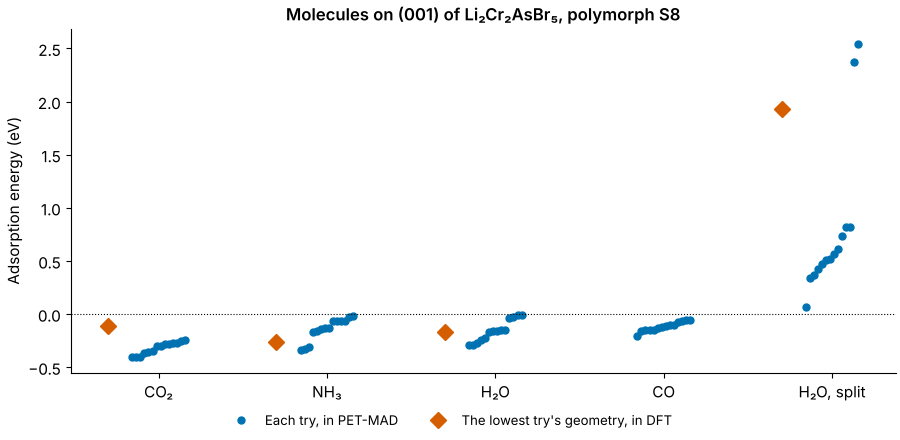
The adsorption energy at the end of each try that counts. Below zero the molecule is bound.

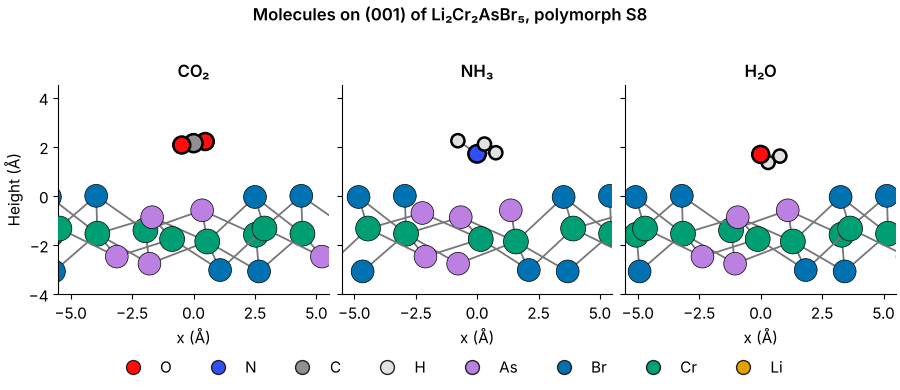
The geometries of the most strongly bound molecules in PET-MAD, seen along y, with a slice of the slab 7.2 Å deep. The molecule's atoms have heavy outlines and are drawn in front, and heights are from the face's outermost atom, which can lie outside the slice.

### Limits

These are static energies at 0 K for one molecule in each cell, with no zero-point energy or entropy. No barrier to splitting was calculated, and a search from random starts can miss the lowest site. Molecules with a spin, such as O₂, were left out, as PET-MAD has none. CO₂ was only started straight, and its lowest try stayed nearly so. Bent and bonded to the face, it might bind far more strongly. In DFT the net moment is 46.0 μB in size for the clean slab, but 44.1 with [H₂O, split]. So that energy includes a change of spin state, which may be an accident of the run rather than the molecule's doing, and the ± may include it too.

Further known sources of error: the choice of spin order or orbital filling.

## Native point defects in polymorph S8 of Li₂Cr₂AsBr₅

### The set-up

The host is state S8. Its space group is P1, with 60 atoms in its smallest cell.

Each defect is put in a supercell of 120 atoms, whose edges are 10.98, 15.29 and 17.08 Å and whose angles are 92.5°, 95.4° and 103.1°. A defect lies 10.98 Å from its nearest image. The supercell's vectors are the rows (−1, −1, 0), (−1, 1, 0) and (0, 0, −1) in the small cell's. The cell is held at the perfect crystal's size and shape, as suits a dilute defect, and all the atoms move, with no symmetry imposed.

The energies are from VASP in r²SCAN+rVV10, with plane waves to 330 eV and lighter PAW datasets than the crystal's own relaxation had, as is usual for supercells. The supercell's k-mesh is 2×2×2, with a Gaussian smearing of 0.1 eV. The atoms are relaxed on it. A mesh with one more point along each axis then gives the energies that are used, and the difference measures their error. VASP's output for the small cell, with these settings, ended as follows.

```
       N       E                     dE             d eps       ncg     rms          rms(c)
...
DAV:  15    -0.737382383311E+03    0.65310E-02   -0.76719E-03 35955   0.340E-01    0.335E-01
DAV:  16    -0.737377133384E+03    0.52499E-02   -0.13273E-02 34695   0.417E-01    0.228E-01
DAV:  17    -0.737378040576E+03   -0.90719E-03   -0.10759E-02 31695   0.182E-01    0.137E-01
DAV:  18    -0.737377983594E+03    0.56982E-04   -0.14044E-03 40125   0.141E-01    0.933E-02
DAV:  19    -0.737378275009E+03   -0.29142E-03   -0.13754E-03 32385   0.746E-02    0.644E-02
DAV:  20    -0.737378349396E+03   -0.74387E-04   -0.32397E-04 31410   0.408E-02    0.506E-02
DAV:  21    -0.737378385413E+03   -0.36017E-04   -0.40690E-05 18555   0.234E-02    0.271E-02
DAV:  22    -0.737378397377E+03   -0.11964E-04   -0.31167E-05 17970   0.170E-02
   1 F= -.73737840E+03 E0= -.73736110E+03  d E =-.345949E-01  mag=    45.9986

  free  energy   TOTEN  =      -737.37839738 eV
  energy  without entropy=     -737.34380244  energy(sigma->0) =     -737.36109991
```

The perfect supercell's runs took 217 min of wall time on 60 CPU cores. VASP's last iterations for it, and its energy in eV, were these.

```
       N       E                     dE             d eps       ncg     rms          rms(c)
...
DAV:   3    -0.147504140307E+04    0.62068E+00   -0.50290E-01 25860   0.383E+00    0.252E+00
DAV:   4    -0.147489945359E+04    0.14195E+00   -0.40661E-01 25320   0.270E+00    0.116E+00
DAV:   5    -0.147491221627E+04   -0.12763E-01   -0.13399E-01 24990   0.822E-01    0.594E-01
DAV:   6    -0.147491343930E+04   -0.12230E-02   -0.22182E-02 29820   0.292E-01    0.387E-01
DAV:   7    -0.147491395711E+04   -0.51781E-03   -0.96787E-03 27210   0.160E-01    0.221E-01
DAV:   8    -0.147491372308E+04    0.23403E-03   -0.18136E-03 20835   0.913E-02
   1 F= -.14749137E+04 E0= -.14748769E+04  d E =-.737010E-01  mag=    92.0000

  free  energy   TOTEN  =     -1474.91372308 eV
  energy  without entropy=    -1474.84002207  energy(sigma->0) =    -1474.87687257
```

With the second sampling of k, which measures the error of the first, it gave this.

```
   1 F= -.14749113E+04 E0= -.14748733E+04  d E =-.761196E-01  mag=    91.9998
```

With these settings the largest force in the small cell was 0.339 eV/Å, so its atoms were relaxed again, which left 0.020 eV/Å on a 4×4×2 mesh. All the work on the small cell took 108 min of wall time on 60 CPU cores. The perfect supercell's energy is −1474.8769 eV, or −12.2906 eV per atom, against −737.3611/60 = −12.2894 from the small cell on that mesh. On the denser mesh the supercell's is −1474.8733 eV, which is the one that the defects are compared with. The ions' moments start parallel. A Hubbard term is added, with U − J = 2.1 eV on the d shell of Cr (fitted so that the shell has HSE06's moment in polymorph S634), in the crystal and in every phase that holds that element.

A defect's formation energy is

E_f = E_defect − E_perfect − Σ n_i μ_i,

where n_i atoms of element i are added from a reservoir at the chemical potential μ_i. With no gap to speak of in these runs, the electrons screen any charge, so only neutral cells are needed.

The builds of VASP (r numbers its revisions) were r9 and r10 for the crystal's own cells, and r8 and an earlier one for the competing phases.

### The chemical potentials

The potentials must add up to the crystal's energy, and mustn't be so high that another phase would grow instead. From the competing phases that the structure search had relaxed in its learned potential, those that bound this region were picked, with the pure elements, and calculated with the supercells' settings. Each takes the form that that potential puts lowest at 0 K, or a nearly equal one, so molecular elements are solids or lone molecules with no thermal energy. A U suits ions and not metals, so the pure metals that have one, and their alloys, may be far too high, the more so if they ran without moments. That shifts their Δμ and every value against the pure elements, but cancels under any condition that those phases don't bound. A phase whose cell had already been relaxed in DFT, for the crystal's stability, keeps that cell, and only its atoms move.

VASP's last line for each phase is this, with the cell that it's for.

```
Cr4As4          1 F= -.11452640E+03 E0= -.11451883E+03  d E =-.151295E-01  mag=    12.2803
Cr2Br6          1 F= -.11397056E+03 E0= -.11397056E+03  d E =-.343705E-62  mag=     6.0000
Cr2Br4          1 F= -.85788869E+02 E0= -.85788869E+02  d E =-.298923E-92  mag=     7.9999
Li1Br1          1 F= -.18864124E+02 E0= -.18864124E+02  d E =-.187269E-21
Cr1             1 F= -.12067995E+02 E0= -.12067347E+02  d E =-.129658E-02
Li4             1 F= -.92857318E+01 E0= -.92817744E+01  d E =-.791478E-02
As2             1 F= -.29188818E+02 E0= -.29188474E+02  d E =-.689391E-03
Br4             1 F= -.52246917E+02 E0= -.52246917E+02  d E =-.217037E-35
Cr2As4          1 F= -.86004484E+02 E0= -.86001689E+02  d E =-.558919E-02  mag=     6.1318
```

A phase's energy is its E0 over its atoms, and its formation energy is that less the pure elements' in the same proportions. For the crystal that is −12.2894 − (0.2000 × (−2.3204) + 0.2000 × (−12.0673) + 0.1000 × (−14.5942) + 0.5000 × (−13.0617)) = −1.422 eV per atom.

| Phase | Space group | Energy (eV/atom) | Formation energy (eV/atom) | In the learned potential | Source |
|---|---|---|---|---|---|
| CrAs | Pnma | −14.3149 | −0.984 | −0.261 | DFT |
| CrBr₃ | R-3 | −14.2463 | −1.433 | −0.991 | DFT |
| CrBr₂ | C2/m | −14.2981 | −1.568 | −0.980 | DFT |
| LiBr | Fm-3m | −9.4321 | −1.741 | −1.793 | DFT |
| Cr | Im-3m | −12.0673 | 0.000 | 0.000 | DFT |
| Li | P6_3/mmc | −2.3204 | 0.000 | 0.000 | DFT |
| As | R-3m | −14.5942 | 0.000 | 0.000 | DFT |
| Br | Cmce | −13.0617 | 0.000 | 0.000 | DFT |
| CrAs₂ | Pnnm | −14.3336 | −0.582 | −0.185 | DFT |
| Li₂Cr₂AsBr₅ | P1 | −12.2894 | −1.422 |  | DFT |

With these settings the crystal lies 79 meV per atom above a mixture of CrAs, CrBr₂, LiBr and As, so no chemical potentials make it stable. A choice has to be made, and the one made here is to raise every other phase by those 79 meV per atom. The crystal then just touches that mixture, and the potentials can move only as far as the mixture's own can. This describes a metastable crystal that is kept from splitting, and a potential can exceed its pure element's by that much.

Writing Δμ for a potential less the pure element's, the crystal requires 0.2000 Δμ(Li) + 0.2000 Δμ(Cr) + 0.1000 Δμ(As) + 0.5000 Δμ(Br) = −1.422 eV. The region's corners are these, in eV.

| Δμ(Li) | Δμ(Cr) | Δμ(As) | Δμ(Br) | Phases that it touches |
|---|---|---|---|---|
| −2.04 | −1.89 | 0.08 | −1.29 | CrAs, CrBr₂, LiBr, As |

So the neighbouring phases leave the potentials no room, and there is only one condition, fixed by those rival phases.

### Choosing each defect's site

The small cell has 60 distinct sites, and the widest corners of the atoms' Voronoi cells give 8 distinct voids. Its vectors are (8.343, 0.000, 0.000), (−3.394, 9.801, 0.000) and (−1.725, −0.916, 16.967) Å.

| Site | Fractional coordinates | In the small cell | Nearest atom (Å) |
|---|---|---|---|
| Li1 | 0.315 0.095 0.697 | 1 |  |
| Li2 | 0.608 0.162 0.536 | 1 |  |
| Li3 | 0.661 0.926 0.706 | 1 |  |
| Li4 | 0.952 0.995 0.551 | 1 |  |
| Li5 | 0.982 0.761 0.700 | 1 |  |
| Li6 | 0.277 0.832 0.540 | 1 |  |
| Li7 | 0.326 0.591 0.710 | 1 |  |
| Li8 | 0.622 0.662 0.551 | 1 |  |
| Li9 | 0.651 0.429 0.699 | 1 |  |
| Li10 | 0.942 0.498 0.543 | 1 |  |
| Li11 | 0.996 0.261 0.714 | 1 |  |
| Li12 | 0.289 0.328 0.553 | 1 |  |
| Cr1 | 0.698 0.194 0.876 | 1 |  |
| Cr2 | 0.536 0.217 0.136 | 1 |  |
| Cr3 | 0.568 0.893 0.359 | 1 |  |
| Cr4 | 0.752 0.879 0.126 | 1 |  |
| Cr5 | 0.364 0.859 0.873 | 1 |  |
| Cr6 | 0.214 0.865 0.135 | 1 |  |
| Cr7 | 0.239 0.564 0.377 | 1 |  |
| Cr8 | 0.391 0.560 0.116 | 1 |  |
| Cr9 | 0.035 0.530 0.891 | 1 |  |
| Cr10 | 0.853 0.546 0.125 | 1 |  |
| Cr11 | 0.906 0.230 0.374 | 1 |  |
| Cr12 | 0.069 0.208 0.114 | 1 |  |
| As1 | 0.775 0.124 0.180 | 1 |  |
| As2 | 0.515 0.969 0.080 | 1 |  |
| As3 | 0.478 0.802 0.193 | 1 |  |
| As4 | 0.128 0.623 0.057 | 1 |  |
| As5 | 0.091 0.455 0.170 | 1 |  |
| As6 | 0.829 0.301 0.070 | 1 |  |
| Br1 | 0.333 0.318 0.039 | 1 |  |
| Br2 | 0.656 0.177 0.708 | 1 |  |
| Br3 | 0.990 0.011 0.709 | 1 |  |
| Br4 | 0.378 0.106 0.881 | 1 |  |
| Br5 | 0.615 0.913 0.540 | 1 |  |
| Br6 | 0.685 0.946 0.875 | 1 |  |
| Br7 | 0.280 0.079 0.540 | 1 |  |
| Br8 | 0.272 0.107 0.211 | 1 |  |
| Br9 | 0.585 0.142 0.373 | 1 |  |
| Br10 | 0.892 0.983 0.369 | 1 |  |
| Br11 | 0.006 0.972 0.040 | 1 |  |
| Br12 | 0.322 0.845 0.706 | 1 |  |
| Br13 | 0.655 0.678 0.709 | 1 |  |
| Br14 | 0.044 0.774 0.876 | 1 |  |
| Br15 | 0.281 0.578 0.544 | 1 |  |
| Br16 | 0.350 0.612 0.874 | 1 |  |
| Br17 | 0.949 0.746 0.542 | 1 |  |
| Br18 | 0.948 0.772 0.213 | 1 |  |
| Br19 | 0.254 0.811 0.376 | 1 |  |
| Br20 | 0.560 0.650 0.374 | 1 |  |
| Br21 | 0.658 0.653 0.037 | 1 |  |
| Br22 | 0.989 0.511 0.710 | 1 |  |
| Br23 | 0.324 0.343 0.710 | 1 |  |
| Br24 | 0.712 0.440 0.881 | 1 |  |
| Br25 | 0.948 0.246 0.542 | 1 |  |
| Br26 | 0.019 0.281 0.877 | 1 |  |
| Br27 | 0.614 0.412 0.541 | 1 |  |
| Br28 | 0.599 0.453 0.210 | 1 |  |
| Br29 | 0.918 0.477 0.375 | 1 |  |
| Br30 | 0.225 0.318 0.370 | 1 |  |
| void 1 | 0.562 0.392 0.361 | 1 | 2.68 |
| void 2 | 0.042 0.031 0.889 | 1 | 2.68 |
| void 3 | 0.229 0.061 0.362 | 1 | 2.68 |
| void 4 | 0.375 0.362 0.887 | 1 | 2.67 |
| void 5 | 0.686 0.689 0.866 | 1 | 2.67 |
| void 6 | 0.900 0.729 0.385 | 1 | 2.67 |
| void 7 | 0.410 0.739 0.006 | 1 | 2.52 |
| void 8 | 0.195 0.686 0.243 | 1 | 2.52 |

Every vacancy, interstitial and antisite was first relaxed, shaken and neutral, in the potential PET-MAD, with the far atoms held, and the lowest site of each kind went on to DFT. Cations and anions were put on one another's sites only where their electronegativities are close. The table gives the energy that it returned for each, in eV, with a star where the relaxation hadn't ended. The perfect supercell's was −552.459.

| Defect | Sites | Chosen |
|---|---|---|
| Li vacancy | Li1 −547.803; Li2 −547.903; Li3 −547.908; Li4 −547.838; Li5 −547.849; Li6 −548.001; Li7 −547.988; Li8 −547.853; Li9 −547.840; Li10 −547.901; Li11 −547.909; Li12 −547.806 | Li6 |
| Li interstitial | void 1 −556.358; void 2 −556.318; void 3 −556.675*; void 4 −556.481; void 5 −556.300; void 6 −556.302; void 7 −556.522*; void 8 −556.779* | void 8 |
| Li-on-Cr antisite | Cr1 −547.690; Cr2 −546.676; Cr3 −547.287; Cr4 −545.918; Cr5 −547.835; Cr6 −547.017; Cr7 −547.643; Cr8 −547.035; Cr9 −547.255; Cr10 −545.910; Cr11 −547.731; Cr12 −546.702 | Cr5 |
| Cr vacancy | Cr1 −542.916; Cr2 −542.243; Cr3 −542.553; Cr4 −541.578; Cr5 −542.767; Cr6 −542.832; Cr7 −542.566; Cr8 −542.860; Cr9 −542.527; Cr10 −541.552; Cr11 −542.924; Cr12 −542.256 | Cr11 |
| Cr interstitial | void 1 −559.430; void 2 −559.440; void 3 −559.828; void 4 −559.845; void 5 −559.586*; void 6 −558.835; void 7 −563.388; void 8 −563.330 | void 7 |
| Cr-on-Li antisite | Li1 −556.153; Li2 −556.341; Li3 −556.172; Li4 −556.251; Li5 −556.257*; Li6 −556.318; Li7 −556.031; Li8 −556.261; Li9 −556.261; Li10 −555.990; Li11 −556.341; Li12 −556.147 | Li2 |
| Cr-on-As antisite | As1 −556.512; As2 −557.576*; As3 −556.180; As4 −556.136; As5 −557.516*; As6 −556.529 | As2 |
| As vacancy | As1 −545.795; As2 −547.130; As3 −546.776*; As4 −546.711*; As5 −547.095*; As6 −546.194* | As2 |
| As interstitial | void 1 −556.860; void 2 −556.896; void 3 −556.799; void 4 −556.766*; void 5 −555.256*; void 6 −555.252*; void 7 −557.577*; void 8 −557.486* | void 7 |
| As-on-Cr antisite | Cr1 −547.540; Cr2 −546.904; Cr3 −547.572; Cr4 −547.614; Cr5 −548.093; Cr6 −547.632; Cr7 −548.078; Cr8 −547.659; Cr9 −547.542; Cr10 −547.602; Cr11 −547.588; Cr12 −547.694* | Cr5 |
| As-on-Br antisite | Br1 −555.083; Br2 −550.552*; Br3 −550.795; Br4 −554.716; Br5 −552.949; Br6 −554.464; Br7 −550.700; Br8 −555.019; Br9 −554.455; Br10 −554.366; Br11 −554.810; Br12 −550.986*; Br13 −550.886; Br14 −554.512; Br15 −551.527*; Br16 −554.708; Br17 −550.876*; Br18 −554.738; Br19 −554.705; Br20 −554.519; Br21 −554.746*; Br22 −552.941; Br23 −550.701; Br24 −554.358; Br25 −550.576*; Br26 −554.404; Br27 −550.782; Br28 −554.771; Br29 −554.450; Br30 −554.716 | Br1 |
| Br vacancy | Br1 −549.971; Br2 −548.506; Br3 −548.717; Br4 −549.053; Br5 −548.584; Br6 −548.866; Br7 −548.616; Br8 −549.959; Br9 −548.505; Br10 −548.460; Br11 −549.353; Br12 −548.613; Br13 −548.706; Br14 −548.850; Br15 −548.589; Br16 −548.879; Br17 −548.716; Br18 −549.180; Br19 −548.852; Br20 −548.812; Br21 −549.188; Br22 −548.585; Br23 −548.621; Br24 −548.469; Br25 −548.517; Br26 −548.500; Br27 −548.713; Br28 −549.260; Br29 −548.835; Br30 −549.091 | Br1 |
| Br interstitial | void 1 −553.449; void 2 −553.435; void 3 −554.601; void 4 −554.644; void 5 −553.397*; void 6 −553.310*; void 7 −554.004; void 8 −553.904 | void 4 |
| Br-on-As antisite | As1 −549.910*; As2 −550.496; As3 −550.255; As4 −550.251; As5 −550.473; As6 −549.919* | As2 |

Together these 170 relaxations took 9 min of wall time on 60 CPU cores.

As a check on that choice, the same relaxations were made in PET-OMat. The two potentials move the perfect crystal's atoms from DFT's places by 0.67 and 0.19 Å (root mean square). Where the second prefers another site, that one went to DFT too, and the lower energy counts.

| Defect | Sites |
|---|---|
| Li vacancy | Li1 −529.533; Li2 −529.618; Li3 −529.615; Li4 −529.543; Li5 −529.536; Li6 −529.620; Li7 −529.616; Li8 −529.540; Li9 −529.535; Li10 −529.619; Li11 −529.617; Li12 −529.540 |
| Li interstitial | void 1 −536.926; void 2 −536.923; void 3 −536.923; void 4 −536.921; void 5 −536.927; void 6 −536.927; void 7 −536.631; void 8 −536.637 |
| Li-on-Cr antisite | Cr1 −528.046; Cr2 −527.520; Cr3 −528.022; Cr4 −527.507; Cr5 −528.039; Cr6 −527.516; Cr7 −528.024; Cr8 −527.503; Cr9 −528.032; Cr10 −527.520; Cr11 −528.034; Cr12 −527.508 |
| Cr vacancy | Cr1 −523.420; Cr2 −523.522; Cr3 −523.448; Cr4 −523.509; Cr5 −523.416; Cr6 −523.518; Cr7 −523.442; Cr8 −523.503; Cr9 −523.450*; Cr10 −523.525; Cr11 −523.438*; Cr12 −523.506 |
| Cr interstitial | void 1 −541.623; void 2 −541.623; void 3 −541.615; void 4 −541.616; void 5 −541.623; void 6 −541.623; void 7 −542.095; void 8 −542.098 |
| Cr-on-Li antisite | Li1 −538.645; Li2 −538.657; Li3 −538.661; Li4 −538.643; Li5 −538.648; Li6 −538.660; Li7 −538.661; Li8 −538.643; Li9 −538.648; Li10 −538.658; Li11 −538.666; Li12 −538.642 |
| Cr-on-As antisite | As1 −535.804; As2 −535.851; As3 −535.798; As4 −535.810; As5 −535.836; As6 −535.829 |
| As vacancy | As1 −527.782; As2 −527.786; As3 −527.782; As4 −527.781; As5 −527.785; As6 −527.783 |
| As interstitial | void 1 −534.836; void 2 −534.835; void 3 −534.830; void 4 −534.828; void 5 −534.844; void 6 −534.847; void 7 −537.484*; void 8 −537.463 |
| As-on-Cr antisite | Cr1 −527.702; Cr2 −528.750; Cr3 −527.702; Cr4 −528.736; Cr5 −527.702; Cr6 −528.741; Cr7 −527.704; Cr8 −528.730; Cr9 −527.700; Cr10 −528.747; Cr11 −527.704; Cr12 −528.741 |
| As-on-Br antisite | Br1 −534.723; Br2 −533.542; Br3 −532.340; Br4 −535.176; Br5 −533.550; Br6 −534.558; Br7 −532.340; Br8 −534.732; Br9 −534.549; Br10 −535.177; Br11 −534.723; Br12 −533.535; Br13 −532.341; Br14 −535.125; Br15 −533.524; Br16 −534.557; Br17 −532.342; Br18 −534.729; Br19 −534.553; Br20 −535.125; Br21 −534.722; Br22 −533.562; Br23 −532.339; Br24 −535.177; Br25 −533.530; Br26 −534.553; Br27 −532.341; Br28 −534.732; Br29 −534.552; Br30 −535.177 |
| Br vacancy | Br1 −530.295; Br2 −530.285; Br3 −530.304; Br4 −530.152*; Br5 −530.286; Br6 −530.356; Br7 −530.303; Br8 −530.287; Br9 −530.314; Br10 −530.167*; Br11 −530.293; Br12 −530.284; Br13 −530.305; Br14 −530.156*; Br15 −530.283; Br16 −530.352; Br17 −530.304; Br18 −530.291; Br19 −530.320; Br20 −530.161*; Br21 −530.297; Br22 −530.288; Br23 −530.306; Br24 −530.162*; Br25 −530.285; Br26 −530.318; Br27 −530.303; Br28 −530.287; Br29 −530.349; Br30 −530.119 |
| Br interstitial | void 1 −533.522; void 2 −533.534; void 3 −533.534; void 4 −533.548; void 5 −533.534; void 6 −533.518; void 7 −534.737; void 8 −534.719* |
| Br-on-As antisite | As1 −531.258; As2 −531.252; As3 −531.273; As4 −531.269; As5 −531.254; As6 −531.256 |

Together these 170 relaxations took 4 min of wall time on 60 CPU cores.

### The defects, one by one

Each energy's error bar adds these in quadrature, in this order: its change with the second sampling of k, and the energy that the optimiser still expected to gain, or that of the last three steps where a large force was left. The sum goes up to the next 0.01 eV, unless it's within 0.003 eV of the one below, and is never under 0.01 eV. In VASP's lines F is the free energy and E0 the energy without smearing, which is the one used, and the count of steps starts again whenever the program did.

#### The Li vacancy, on site Li6

##### Charge 0

VASP printed this energy after each step of the relaxation, in eV, and then these last iterations.

```
   1 F= -.14691582E+04 E0= -.14691185E+04  d E =-.793597E-01  mag=    90.9993
   1 F= -.14695104E+04 E0= -.14694733E+04  d E =-.146951E+04  mag=    91.0000
   2 F= -.14695817E+04 E0= -.14695440E+04  d E =-.146958E+04  mag=    91.0000
   3 F= -.14696248E+04 E0= -.14695899E+04  d E =-.146962E+04  mag=    91.0000
   4 F= -.14696367E+04 E0= -.14696025E+04  d E =-.146964E+04  mag=    91.0000
   5 F= -.14696512E+04 E0= -.14696177E+04  d E =-.146965E+04  mag=    91.0000
   6 F= -.14696553E+04 E0= -.14696219E+04  d E =-.146966E+04  mag=    91.0000
   7 F= -.14696607E+04 E0= -.14696272E+04  d E =-.146966E+04  mag=    91.0000
   8 F= -.14696662E+04 E0= -.14696328E+04  d E =-.146967E+04  mag=    91.0000
   9 F= -.14696745E+04 E0= -.14696418E+04  d E =-.146967E+04  mag=    91.0000
  10 F= -.14696792E+04 E0= -.14696469E+04  d E =-.146968E+04  mag=    91.0000
  11 F= -.14696829E+04 E0= -.14696512E+04  d E =-.146968E+04  mag=    91.0000
  12 F= -.14696855E+04 E0= -.14696548E+04  d E =-.146969E+04  mag=    91.0000
  13 F= -.14696858E+04 E0= -.14696557E+04  d E =-.146969E+04  mag=    91.0000
   1 F= -.14696860E+04 E0= -.14696559E+04  d E =-.601278E-01  mag=    90.9952

       N       E                     dE             d eps       ncg     rms          rms(c)
...
DAV:  15    -0.146968971193E+04    0.15512E-01   -0.38140E-02 25960   0.507E-01    0.498E-01
DAV:  16    -0.146968516635E+04    0.45456E-02   -0.35220E-02 26352   0.375E-01    0.348E-01
DAV:  17    -0.146968484775E+04    0.31860E-03   -0.17314E-02 27584   0.243E-01    0.236E-01
DAV:  18    -0.146968536867E+04   -0.52092E-03   -0.38439E-03 25456   0.145E-01    0.141E-01
DAV:  19    -0.146968597283E+04   -0.60417E-03   -0.21205E-03 20008   0.811E-02    0.110E-01
DAV:  20    -0.146968595109E+04    0.21742E-04   -0.23361E-04 11824   0.470E-02
   1 F= -.14696860E+04 E0= -.14696559E+04  d E =-.601278E-01  mag=    90.9952

  free  energy   TOTEN  =     -1469.68595109 eV
  energy  without entropy=    -1469.62582330  energy(sigma->0) =    -1469.65588719
```

It started from PET-MAD's structure, slightly shaken. In 15 steps F fell by 0.53 eV, E0 ended at −1469.6559 eV, and the largest force ended at 0.023 eV/Å. The cell's moment is 91.00 μB, against 92.00 without the defect. The last 1 of those steps, a run of their own, and the second sampling of k took 172 min of wall time on 16 CPU cores.

Its atoms are Li 1 to 23, Cr 24 to 47, As 48 to 59 and Br 60 to 119. These are the relaxed atoms nearest to the defect, and any others that moved far, with the moments that VASP found in their spheres.

| Atom | From the defect (Å) | Offset x, y, z (Å) | Moved (Å) | Moment (μB) |
|---|---|---|---|---|
| Br66 | 2.55 | −0.83 2.41 −0.03 | 0.06 | 0.00 |
| Br76 | 2.63 | −2.48 −0.87 0.04 | 0.04 | 0.00 |
| Br104 | 2.66 | 0.88 −2.51 0.08 | 0.04 | 0.02 |
| Br94 | 2.71 | 2.58 0.78 −0.29 | 0.32 | −0.03 |
| Br108 | 2.85 | 0.19 −0.04 −2.84 | 0.10 | −0.06 |
| Br101 | 2.88 | 0.06 −0.05 2.88 | 0.07 | 0.02 |
| Li4 | 3.54 | −3.19 1.53 0.18 | 0.11 | 0.00 |
| Li1 | 3.55 | −0.85 2.36 2.50 | 0.20 | 0.00 |
| Li2 | 3.55 | 1.57 3.18 −0.01 | 0.09 | 0.00 |
| Li10 | 3.62 | −1.65 −3.22 −0.09 | 0.16 | 0.00 |
| Li5 | 3.68 | −2.47 −0.85 2.59 | 0.15 | 0.00 |
| Cr42 | 3.77 | 0.88 −2.47 −2.71 | 0.03 | 3.50 |
| Li19 | 3.78 | 3.38 −1.67 0.19 | 0.05 | 0.00 |
| Li18 | 3.85 | 0.90 −2.51 2.77 | 0.14 | 0.00 |

E_defect − E_perfect = −1469.6559 − (−1474.8769) = 5.221 eV.

With the second sampling of k the same atoms gave this.

```
   1 F= -.14696831E+04 E0= -.14696531E+04  d E =-.600957E-01  mag=    90.9995
```

There the difference is −1469.6531 − (−1474.8733) = 5.220 eV, which is the one used, as that mesh is denser. The error bar is √(0.001² + 0.001²), which is rounded to 0.01 eV.

Against the pure elements, E_f = 5.220 + (−2.320) = 2.90 ± 0.01 eV. It becomes 2.90 + (−2.04) = 0.86 eV when fixed by the rival phases.

#### The Li interstitial, from void 8

##### Charge 0, from void 5

VASP printed this energy after each step of the relaxation, in eV, and then these last iterations.

```
   1 F= -.14791479E+04 E0= -.14791161E+04  d E =-.634678E-01  mag=    93.0126
   1 F= -.14792549E+04 E0= -.14792196E+04  d E =-.147925E+04  mag=    93.0000
   2 F= -.14792969E+04 E0= -.14792590E+04  d E =-.147930E+04  mag=    93.0000
   3 F= -.14793186E+04 E0= -.14792796E+04  d E =-.147932E+04  mag=    93.0000
   4 F= -.14793346E+04 E0= -.14792945E+04  d E =-.147933E+04  mag=    93.0000
   5 F= -.14793415E+04 E0= -.14793012E+04  d E =-.147934E+04  mag=    93.0000
   6 F= -.14793465E+04 E0= -.14793062E+04  d E =-.147935E+04  mag=    93.0000
   7 F= -.14793484E+04 E0= -.14793080E+04  d E =-.147935E+04  mag=    93.0000
   8 F= -.14793498E+04 E0= -.14793093E+04  d E =-.147935E+04  mag=    93.0000
   9 F= -.14793503E+04 E0= -.14793097E+04  d E =-.147935E+04  mag=    93.0000
  10 F= -.14793508E+04 E0= -.14793101E+04  d E =-.147935E+04  mag=    93.0000
  11 F= -.14793389E+04 E0= -.14792979E+04  d E =-.147934E+04  mag=    93.0000
   1 F= -.14793389E+04 E0= -.14792979E+04  d E =-.821360E-01  mag=    93.0015
   1 F= -.14793497E+04 E0= -.14793088E+04  d E =-.147935E+04  mag=    93.0000
   2 F= -.14793505E+04 E0= -.14793094E+04  d E =-.147935E+04  mag=    93.0000
   1 F= -.14793504E+04 E0= -.14793094E+04  d E =-.820026E-01  mag=    93.0000

       N       E                     dE             d eps       ncg     rms          rms(c)
...
DAV:   5    -0.147935575849E+04   -0.16759E-03   -0.44735E-02 23904   0.453E-01    0.323E-01
DAV:   6    -0.147935492770E+04    0.83080E-03   -0.74106E-03 27504   0.182E-01    0.233E-01
DAV:   7    -0.147935342818E+04    0.14995E-02   -0.13701E-03 17128   0.121E-01    0.172E-01
DAV:   8    -0.147935098725E+04    0.24409E-02   -0.27622E-03 21200   0.159E-01    0.936E-02
DAV:   9    -0.147935055869E+04    0.42856E-03   -0.31875E-03 20936   0.108E-01    0.767E-02
DAV:  10    -0.147935042963E+04    0.12907E-03   -0.75256E-04 13824   0.556E-02
   1 F= -.14793504E+04 E0= -.14793094E+04  d E =-.820026E-01  mag=    93.0000

  free  energy   TOTEN  =     -1479.35042963 eV
  energy  without entropy=    -1479.26842702  energy(sigma->0) =    -1479.30942832
```

It started from PET-OMat's structure, slightly shaken. In 16 steps F fell by 0.20 eV, E0 ended at −1479.3094 eV, and the largest force ended at 0.023 eV/Å. The cell's moment is 93.00 μB, against 92.00 without the defect. The last 4 of those steps, a run of their own, and the second sampling of k took 362 min of wall time on 16 CPU cores.

Its atoms are Li 1 to 25, Cr 26 to 49, As 50 to 61 and Br 62 to 121. These are the relaxed atoms nearest to the defect, and any others that moved far, with the moments that VASP found in their spheres.

| Atom | From the defect (Å) | Offset x, y, z (Å) | Moved (Å) | Moment (μB) |
|---|---|---|---|---|
| Li25 (the defect's) | 0.00 | 0.00 0.00 0.00 |  | 0.00 |
| Br104 | 2.60 | 0.02 0.05 −2.60 | 0.16 | 0.00 |
| Br115 | 2.67 | 0.99 −2.48 0.17 | 0.04 | −0.03 |
| Br97 | 2.69 | −0.97 2.51 0.12 | 0.09 | −0.03 |
| Br107 | 2.71 | −2.61 −0.75 0.01 | 0.06 | −0.03 |
| Br75 | 2.74 | 2.62 0.81 0.09 | 0.03 | −0.03 |
| Br112 | 2.80 | −0.37 −0.41 2.74 | 0.04 | −0.02 |
| Cr42 | 3.80 | −3.40 1.68 0.03 | 0.11 | 3.51 |
| Cr34 | 3.80 | 3.42 −1.64 0.36 | 0.08 | 3.49 |
| Li19 | 3.83 | −2.49 −0.81 −2.80 | 0.10 | 0.00 |
| Li15 | 3.91 | −0.77 2.51 −2.90 | 0.13 | 0.00 |
| Li21 | 3.91 | 0.86 −2.40 −2.97 | 0.08 | 0.00 |
| Li17 | 3.97 | 2.51 0.88 −2.94 | 0.05 | 0.00 |
| Br72 | 4.18 | 1.45 2.70 2.84 | 0.05 | −0.03 |

E_defect − E_perfect = −1479.3094 − (−1474.8769) = −4.433 eV.

With the second sampling of k the same atoms gave this.

```
   1 F= -.14793486E+04 E0= -.14793072E+04  d E =-.828199E-01  mag=    93.0015
```

There the difference is −1479.3072 − (−1474.8733) = −4.434 eV, which is the one used, as that mesh is denser. The error bar is √(0.001² + 0.002²), which is rounded to 0.01 eV.

Against the pure elements, E_f = −4.434 − (−2.320) = −2.11 ± 0.01 eV. It becomes −2.11 − (−2.04) = −0.08 eV when fixed by the rival phases.

##### Charge 0, another start

VASP printed this energy after each step of the relaxation, in eV, and then these last iterations.

```
   1 F= -.14714708E+04 E0= -.14714327E+04  d E =-.760253E-01  mag=    92.9990
   1 F= -.14749647E+04 E0= -.14749251E+04  d E =-.147496E+04  mag=    92.9977
   2 F= -.14771404E+04 E0= -.14771009E+04  d E =-.147714E+04  mag=    92.9999
   3 F= -.14780557E+04 E0= -.14780161E+04  d E =-.147806E+04  mag=    93.0026
   4 F= -.14784547E+04 E0= -.14784204E+04  d E =-.147845E+04  mag=    93.0005
   5 F= -.14787098E+04 E0= -.14786753E+04  d E =-.147871E+04  mag=    92.9999
   6 F= -.14789197E+04 E0= -.14788847E+04  d E =-.147892E+04  mag=    93.0007
   7 F= -.14790166E+04 E0= -.14789822E+04  d E =-.147902E+04  mag=    93.0002
   8 F= -.14790693E+04 E0= -.14790353E+04  d E =-.147907E+04  mag=    92.9998
   9 F= -.14790952E+04 E0= -.14790616E+04  d E =-.147910E+04  mag=    92.9998
  10 F= -.14791050E+04 E0= -.14790715E+04  d E =-.147910E+04  mag=    92.9998
  11 F= -.14791136E+04 E0= -.14790798E+04  d E =-.147911E+04  mag=    93.0001
  12 F= -.14791172E+04 E0= -.14790827E+04  d E =-.147912E+04  mag=    93.0000
  13 F= -.14791227E+04 E0= -.14790882E+04  d E =-.147912E+04  mag=    93.0002
  14 F= -.14791266E+04 E0= -.14790922E+04  d E =-.147913E+04  mag=    93.0002
  15 F= -.14791287E+04 E0= -.14790943E+04  d E =-.147913E+04  mag=    93.0001
  16 F= -.14791301E+04 E0= -.14790960E+04  d E =-.147913E+04  mag=    93.0001
  17 F= -.14791311E+04 E0= -.14790970E+04  d E =-.147913E+04  mag=    93.0000
   1 F= -.14791313E+04 E0= -.14790970E+04  d E =-.685096E-01  mag=    92.9967
   1 F= -.14791318E+04 E0= -.14790978E+04  d E =-.147913E+04  mag=    93.0000
   2 F= -.14791285E+04 E0= -.14790940E+04  d E =-.147913E+04  mag=    93.0000
   3 F= -.14791321E+04 E0= -.14790977E+04  d E =-.147913E+04  mag=    93.0000
   4 F= -.14791329E+04 E0= -.14790985E+04  d E =-.147913E+04  mag=    93.0000
   5 F= -.14791332E+04 E0= -.14790988E+04  d E =-.147913E+04  mag=    93.0000
   6 F= -.14791217E+04 E0= -.14790875E+04  d E =-.147912E+04  mag=    93.0000
   7 F= -.14791321E+04 E0= -.14790979E+04  d E =-.147913E+04  mag=    93.0000
   8 F= -.14791330E+04 E0= -.14790989E+04  d E =-.147913E+04  mag=    93.0000
   1 F= -.14791322E+04 E0= -.14790981E+04  d E =-.680671E-01  mag=    93.0000
   1 F= -.14791330E+04 E0= -.14790989E+04  d E =-.680634E-01  mag=    93.0000

       N       E                     dE             d eps       ncg     rms          rms(c)
...
DAV:   5    -0.147914120845E+04   -0.17994E-02   -0.66277E-02 23512   0.535E-01    0.388E-01
DAV:   6    -0.147913943557E+04    0.17729E-02   -0.95654E-03 27112   0.223E-01    0.270E-01
DAV:   7    -0.147913683748E+04    0.25981E-02   -0.30911E-03 19904   0.171E-01    0.178E-01
DAV:   8    -0.147913380583E+04    0.30316E-02   -0.32221E-03 21240   0.171E-01    0.100E-01
DAV:   9    -0.147913303633E+04    0.76950E-03   -0.43616E-03 22120   0.131E-01    0.868E-02
DAV:  10    -0.147913295657E+04    0.79763E-04   -0.15106E-03 16592   0.627E-02
   1 F= -.14791330E+04 E0= -.14790989E+04  d E =-.680634E-01  mag=    93.0000

  free  energy   TOTEN  =     -1479.13295657 eV
  energy  without entropy=    -1479.06489317  energy(sigma->0) =    -1479.09892487
```

It started from PET-MAD's structure, slightly shaken. In 29 steps F fell by 7.66 eV, E0 ended at −1479.0989 eV, and the largest force ended at 0.034 eV/Å. The cell's moment is 93.00 μB, against 92.00 without the defect. The last 11 of those steps, a run of their own, took 450 min of wall time on 16 CPU cores.

Its atoms are Li 1 to 25, Cr 26 to 49, As 50 to 61 and Br 62 to 121. These are the relaxed atoms nearest to the defect, and any others that moved far, with the moments that VASP found in their spheres.

| Atom | From the defect (Å) | Offset x, y, z (Å) | Moved (Å) | Moment (μB) |
|---|---|---|---|---|
| Li25 (the defect's) | 0.00 | 0.00 0.00 0.00 |  | 0.00 |
| Br71 | 2.45 | −2.18 0.18 1.12 | 0.15 | −0.03 |
| Br110 | 2.46 | 1.46 −1.57 1.20 | 0.12 | −0.03 |
| Br69 | 2.47 | 0.83 1.50 −1.78 | 0.11 | −0.02 |
| Br79 | 2.55 | −0.75 −1.76 −1.69 | 0.09 | −0.01 |
| Cr43 | 3.52 | 1.32 −0.82 −3.16 | 0.18 | 3.53 |
| Br91 | 3.60 | −0.51 3.44 0.94 | 0.06 | −0.03 |
| Br70 | 3.66 | 3.08 1.69 1.04 | 0.01 | −0.04 |
| Br68 | 3.99 | 0.43 0.90 3.86 | 0.01 | 0.00 |
| Cr40 | 4.04 | 3.89 −0.73 0.82 | 0.05 | 3.49 |
| Cr48 | 4.08 | −2.92 2.63 1.09 | 0.10 | 3.51 |
| Cr29 | 4.25 | −2.52 −0.65 −3.36 | 0.17 | 3.45 |
| As56 | 4.38 | −3.29 1.67 −2.36 | 0.10 | −0.06 |
| As58 | 4.44 | 3.65 −1.47 −2.07 | 0.04 | −0.18 |

E_defect − E_perfect = −1479.0989 − (−1474.8769) = −4.222 eV.

The error bar lacks the part for the sampling of k, which wasn't measured. The error bar is √(0.000² + 0.003²), which is rounded to 0.01 eV.

Against the pure elements, E_f = −4.222 − (−2.320) = −1.90 ± 0.01 eV. It becomes −1.90 − (−2.04) = 0.13 eV when fixed by the rival phases. The first start shown for this charge has a formation energy lower by 0.212 eV, and that one counts.

#### The Li-on-Cr antisite, on site Cr5

##### Charge 0, from Cr1

VASP printed this energy after each step of the relaxation, in eV, and then these last iterations.

```
   1 F= -.14641870E+04 E0= -.14641437E+04  d E =-.865458E-01  mag=    86.9979
   1 F= -.14644322E+04 E0= -.14643929E+04  d E =-.146443E+04  mag=    87.0000
   2 F= -.14645132E+04 E0= -.14644776E+04  d E =-.146451E+04  mag=    87.0000
   3 F= -.14645477E+04 E0= -.14645138E+04  d E =-.146455E+04  mag=    87.0000
   4 F= -.14645762E+04 E0= -.14645439E+04  d E =-.146458E+04  mag=    87.0000
   5 F= -.14645874E+04 E0= -.14645565E+04  d E =-.146459E+04  mag=    87.0000
   6 F= -.14645976E+04 E0= -.14645676E+04  d E =-.146460E+04  mag=    87.0000
   7 F= -.14646043E+04 E0= -.14645748E+04  d E =-.146460E+04  mag=    87.0000
   8 F= -.14646104E+04 E0= -.14645812E+04  d E =-.146461E+04  mag=    87.0000
   1 F= -.14646102E+04 E0= -.14645808E+04  d E =-.588436E-01  mag=    87.0049
   1 F= -.14646125E+04 E0= -.14645833E+04  d E =-.146461E+04  mag=    87.0000
   2 F= -.14646139E+04 E0= -.14645844E+04  d E =-.146461E+04  mag=    87.0000
   3 F= -.14646160E+04 E0= -.14645866E+04  d E =-.146462E+04  mag=    87.0000
   4 F= -.14646027E+04 E0= -.14645728E+04  d E =-.146460E+04  mag=    87.0000
   5 F= -.14646180E+04 E0= -.14645884E+04  d E =-.146462E+04  mag=    87.0000
   6 F= -.14646179E+04 E0= -.14645884E+04  d E =-.146462E+04  mag=    87.0000
   7 F= -.14646201E+04 E0= -.14645906E+04  d E =-.146462E+04  mag=    87.0000
   8 F= -.14646206E+04 E0= -.14645911E+04  d E =-.146462E+04  mag=    87.0000
   9 F= -.14646203E+04 E0= -.14645909E+04  d E =-.146462E+04  mag=    87.0000
  10 F= -.14646202E+04 E0= -.14645907E+04  d E =-.146462E+04  mag=    87.0000
   1 F= -.14646200E+04 E0= -.14645903E+04  d E =-.592736E-01  mag=    87.0000

       N       E                     dE             d eps       ncg     rms          rms(c)
...
DAV:   4    -0.146461647681E+04    0.72901E-01   -0.15889E-01 23744   0.165E+00    0.745E-01
DAV:   5    -0.146461943690E+04   -0.29601E-02   -0.61087E-02 24368   0.583E-01    0.390E-01
DAV:   6    -0.146462016075E+04   -0.72385E-03   -0.12546E-02 28488   0.214E-01    0.270E-01
DAV:   7    -0.146462023971E+04   -0.78957E-04   -0.37290E-03 17856   0.119E-01    0.182E-01
DAV:   8    -0.146461995968E+04    0.28003E-03   -0.14955E-03 18592   0.893E-02    0.855E-02
DAV:   9    -0.146461995024E+04    0.94374E-05   -0.58959E-04 11808   0.667E-02
   1 F= -.14646200E+04 E0= -.14645903E+04  d E =-.592736E-01  mag=    87.0000

  free  energy   TOTEN  =     -1464.61995024 eV
  energy  without entropy=    -1464.56067659  energy(sigma->0) =    -1464.59031342
```

It started from PET-OMat's structure, slightly shaken. In 21 steps F fell by 0.43 eV, E0 ended at −1464.5903 eV, and the largest force ended at 0.040 eV/Å. The cell's moment is 87.00 μB, against 92.00 without the defect. The last 12 of those steps, a run of their own, and the second sampling of k took 449 min of wall time on 16 CPU cores.

Its atoms are Li 1 to 25, Cr 26 to 48, As 49 to 60 and Br 61 to 120. These are the relaxed atoms nearest to the defect, and any others that moved far, with the moments that VASP found in their spheres.

| Atom | From the defect (Å) | Offset x, y, z (Å) | Moved (Å) | Moment (μB) |
|---|---|---|---|---|
| Li25 (the defect's) | 0.00 | 0.00 0.00 0.00 | 0.15 | 0.00 |
| Br94 | 2.59 | −2.42 −0.88 0.24 | 0.06 | −0.02 |
| Br114 | 2.61 | −0.70 2.50 0.28 | 0.13 | −0.03 |
| Br66 | 2.62 | 0.80 −2.48 0.27 | 0.10 | −0.03 |
| Br86 | 2.62 | 2.44 0.92 0.28 | 0.15 | −0.03 |
| Br92 | 2.65 | 0.05 −0.03 −2.65 | 0.06 | 0.00 |
| Li3 | 3.49 | 0.95 −2.48 −2.28 | 0.40 | 0.00 |
| Li23 | 3.56 | 2.58 0.77 −2.32 | 0.27 | 0.00 |
| As60 | 3.60 | 0.44 0.87 3.47 | 0.04 | −0.07 |
| Cr30 | 3.60 | −1.58 −3.23 0.14 | 0.10 | 3.49 |
| Li21 | 3.62 | −0.88 2.45 −2.52 | 0.29 | 0.00 |
| Li13 | 3.64 | −2.51 −0.81 −2.50 | 0.34 | 0.00 |
| Cr34 | 3.71 | 1.67 3.29 0.36 | 0.07 | 3.06 |
| Br112 | 4.36 | 1.67 3.26 −2.36 | 0.27 | −0.02 |

E_defect − E_perfect = −1464.5903 − (−1474.8769) = 10.287 eV.

With the second sampling of k the same atoms gave this.

```
   1 F= -.14646181E+04 E0= -.14645886E+04  d E =-.591483E-01  mag=    87.0072
```

There the difference is −1464.5886 − (−1474.8733) = 10.285 eV, which is the one used, as that mesh is denser. The error bar is √(0.002² + 0.001²), which is rounded to 0.01 eV.

Against the pure elements, E_f = 10.285 − (−2.320) + (−12.067) = 0.54 ± 0.01 eV. It becomes 0.54 − (−2.04) + (−1.89) = 0.68 eV when fixed by the rival phases.

##### Charge 0, another start

VASP printed this energy after each step of the relaxation, in eV, and then these last iterations.

```
   1 F= -.14560233E+04 E0= -.14560042E+04  d E =-.382131E-01  mag=    87.0004
   1 F= -.14591505E+04 E0= -.14591318E+04  d E =-.145915E+04  mag=    82.9997
   1 F= -.14606527E+04 E0= -.14606343E+04  d E =-.369125E-01  mag=    87.0014
   1 F= -.14618090E+04 E0= -.14617828E+04  d E =-.524774E-01  mag=    82.7126
   1 F= -.14628606E+04 E0= -.14628344E+04  d E =-.523914E-01  mag=    82.9953
   1 F= -.14644420E+04 E0= -.14644084E+04  d E =-.672920E-01  mag=    80.9947
   1 F= -.14645258E+04 E0= -.14644895E+04  d E =-.724786E-01  mag=    81.0000
   1 F= -.14645734E+04 E0= -.14645361E+04  d E =-.744337E-01  mag=    80.9990

       N       E                     dE             d eps       ncg     rms          rms(c)
...
DAV:   9    -0.146458090890E+04    0.39894E-02   -0.69592E-02 24435   0.501E-01    0.608E-01
DAV:  10    -0.146457864801E+04    0.22609E-02   -0.16440E-02 28545   0.259E-01    0.476E-01
DAV:  11    -0.146457562362E+04    0.30244E-02   -0.31521E-03 23940   0.223E-01    0.331E-01
DAV:  12    -0.146457324139E+04    0.23822E-02   -0.82447E-03 25350   0.223E-01    0.209E-01
DAV:  13    -0.146457324579E+04   -0.44046E-05   -0.77932E-03 23925   0.153E-01    0.147E-01
DAV:  14    -0.146457336069E+04   -0.11490E-03   -0.15452E-03 18570   0.701E-02
   1 F= -.14645734E+04 E0= -.14645361E+04  d E =-.744337E-01  mag=    80.9990

  free  energy   TOTEN  =     -1464.57336069 eV
  energy  without entropy=    -1464.49892700  energy(sigma->0) =    -1464.53614384
```

It started from PET-MAD's structure, slightly shaken. In 8 steps F fell by 8.55 eV, E0 ended at −1464.5361 eV, and the largest force ended at 0.151 eV/Å. The cell's moment is 81.00 μB, against 92.00 without the defect. The last 6 of those steps, a run of their own, took 390 min of wall time on 60 CPU cores.

Its atoms are Li 1 to 25, Cr 26 to 48, As 49 to 60 and Br 61 to 120. These are the relaxed atoms nearest to the defect, and any others that moved far, with the moments that VASP found in their spheres.

| Atom | From the defect (Å) | Offset x, y, z (Å) | Moved (Å) | Moment (μB) |
|---|---|---|---|---|
| Li25 (the defect's) | 0.00 | 0.00 0.00 0.00 | 0.15 | 0.00 |
| Br64 | 2.56 | −0.78 2.42 0.27 | 0.07 | −0.02 |
| Br96 | 2.58 | 2.44 0.82 0.21 | 0.06 | −0.02 |
| Br106 | 2.62 | 0.70 −2.51 0.27 | 0.11 | 0.03 |
| Br102 | 2.63 | −0.03 −0.06 −2.63 | 0.07 | 0.00 |
| Br104 | 2.66 | −2.49 −0.92 0.23 | 0.08 | 0.04 |
| Li19 | 3.56 | 0.90 −2.52 −2.35 | 0.25 | 0.00 |
| Cr26 | 3.58 | 1.62 3.18 0.20 | 0.04 | 3.48 |
| Li15 | 3.62 | 2.53 0.77 −2.47 | 0.17 | 0.00 |
| Li1 | 3.67 | −0.92 2.44 −2.58 | 0.23 | 0.00 |
| Li5 | 3.67 | −2.60 −0.81 −2.46 | 0.31 | 0.00 |
| Cr45 | 3.69 | −1.68 −3.26 0.41 | 0.05 | −3.11 |
| As56 | 3.87 | 0.59 0.97 3.70 | 0.07 | −0.07 |
| As58 | 4.32 | −1.55 −2.51 3.16 | 0.13 | −0.04 |
| Li18 | 5.18 | −0.09 0.01 −5.18 | 0.31 | 0.00 |

On the way, 1 of the magnetic ions' moments turned over, so this energy also has that change of spin order in it.

E_defect − E_perfect = −1464.5361 − (−1474.8769) = 10.341 eV.

The error bar lacks the part for the sampling of k, which wasn't measured. The error bar is √(0.000² + 1.713²), which is rounded to 1.71 eV.

Against the pure elements, E_f = 10.341 − (−2.320) + (−12.067) = 0.59 ± 1.71 eV. It becomes 0.59 − (−2.04) + (−1.89) = 0.74 eV when fixed by the rival phases. The first start shown for this charge has a formation energy lower by 0.056 eV, and that one counts.

#### The Cr vacancy, on site Cr11

##### Charge 0, from Cr10

VASP printed this energy after each step of the relaxation, in eV, and then these last iterations.

```
   1 F= -.14594684E+04 E0= -.14594452E+04  d E =-.464416E-01  mag=    86.0638
   1 F= -.14594684E+04 E0= -.14594459E+04  d E =-.449211E-01  mag=    86.0534
   1 F= -.14599883E+04 E0= -.14599764E+04  d E =-.145999E+04  mag=    86.0049
   2 F= -.14600609E+04 E0= -.14600508E+04  d E =-.146006E+04  mag=    86.1168
   3 F= -.14601509E+04 E0= -.14601442E+04  d E =-.146015E+04  mag=    86.0267
   4 F= -.14601606E+04 E0= -.14601549E+04  d E =-.146016E+04  mag=    86.0283
   5 F= -.14601720E+04 E0= -.14601673E+04  d E =-.146017E+04  mag=    86.0365
   6 F= -.14601777E+04 E0= -.14601740E+04  d E =-.146018E+04  mag=    86.0279
   7 F= -.14601856E+04 E0= -.14601829E+04  d E =-.146019E+04  mag=    86.0179
   8 F= -.14601909E+04 E0= -.14601891E+04  d E =-.146019E+04  mag=    86.0094
   1 F= -.14601956E+04 E0= -.14601940E+04  d E =-.308113E-02  mag=    86.0072

       N       E                     dE             d eps       ncg     rms          rms(c)
...
DAV:   8    -0.146019756357E+04    0.58505E-02   -0.88870E-03 23070   0.242E-01    0.180E-01
DAV:   9    -0.146019681195E+04    0.75162E-03   -0.75839E-03 22485   0.153E-01    0.136E-01
DAV:  10    -0.146019638965E+04    0.42230E-03   -0.10885E-03 16965   0.666E-02    0.116E-01
DAV:  11    -0.146019588558E+04    0.50407E-03   -0.44382E-04 14310   0.715E-02    0.732E-02
DAV:  12    -0.146019556127E+04    0.32432E-03   -0.14153E-03 18600   0.821E-02    0.531E-02
DAV:  13    -0.146019558031E+04   -0.19048E-04   -0.64447E-04 12705   0.426E-02
   1 F= -.14601956E+04 E0= -.14601940E+04  d E =-.308113E-02  mag=    86.0072

  free  energy   TOTEN  =     -1460.19558031 eV
  energy  without entropy=    -1460.19249918  energy(sigma->0) =    -1460.19403975
```

It started from PET-OMat's structure, slightly shaken. In 11 steps F fell by 0.73 eV, E0 ended at −1460.1940 eV, and the largest force ended at 0.060 eV/Å. The cell's moment is 86.01 μB, against 92.00 without the defect. The last 10 of those steps, a run of their own, took 390 min of wall time on 60 CPU cores.

Its atoms are Li 1 to 24, Cr 25 to 47, As 48 to 59 and Br 60 to 119. These are the relaxed atoms nearest to the defect, and any others that moved far, with the moments that VASP found in their spheres.

| Atom | From the defect (Å) | Offset x, y, z (Å) | Moved (Å) | Moment (μB) |
|---|---|---|---|---|
| As52 | 2.22 | 2.00 −0.87 0.40 | 0.42 | −0.10 |
| Br107 | 2.54 | −0.08 2.11 1.42 | 0.13 | −0.04 |
| Br110 | 2.68 | −1.87 1.17 −1.52 | 0.13 | −0.08 |
| Br117 | 2.76 | −2.13 −0.99 1.45 | 0.19 | −0.05 |
| As59 | 2.80 | 0.72 −2.52 −0.99 | 0.19 | −0.15 |
| As51 | 2.81 | 2.33 0.81 −1.33 | 0.23 | −0.34 |
| Cr38 | 3.53 | −1.52 −3.18 0.22 | 0.04 | 3.47 |
| Cr30 | 3.62 | 1.93 3.06 0.13 | 0.11 | 3.41 |
| Cr40 | 3.63 | −1.79 3.15 −0.05 | 0.12 | 3.15 |
| Cr44 | 3.73 | −3.72 0.10 −0.20 | 0.08 | 3.26 |
| Br113 | 4.11 | −0.28 −0.75 −4.03 | 0.20 | −0.05 |
| Br118 | 4.27 | 0.38 −0.87 4.16 | 0.09 | −0.04 |
| Br90 | 4.32 | −3.37 −2.21 −1.55 | 0.10 | −0.03 |
| As54 | 4.40 | 0.74 −4.25 0.88 | 0.08 | −0.08 |

E_defect − E_perfect = −1460.1940 − (−1474.8769) = 14.683 eV.

The error bar lacks the part for the sampling of k, which wasn't measured. The error bar is √(0.000² + 0.005²), which is rounded to 0.01 eV.

Against the pure elements, E_f = 14.683 + (−12.067) = 2.62 ± 0.01 eV. It becomes 2.62 + (−1.89) = 0.73 eV when fixed by the rival phases.

##### Charge 0, another start

VASP printed this energy after each step of the relaxation, in eV, and then these last iterations.

```
   1 F= -.14564502E+04 E0= -.14564038E+04  d E =-.928285E-01  mag=    86.0016
   1 F= -.14564502E+04 E0= -.14564038E+04  d E =-.928284E-01  mag=    86.0016
   1 F= -.14567095E+04 E0= -.14566650E+04  d E =-.145671E+04  mag=    82.0085
   2 F= -.14571614E+04 E0= -.14571156E+04  d E =-.145716E+04  mag=    82.0032
   3 F= -.14573587E+04 E0= -.14573144E+04  d E =-.145736E+04  mag=    82.0005
   4 F= -.14574747E+04 E0= -.14574346E+04  d E =-.145747E+04  mag=    81.9996
   5 F= -.14575714E+04 E0= -.14575341E+04  d E =-.145757E+04  mag=    81.9994
   6 F= -.14576211E+04 E0= -.14575839E+04  d E =-.145762E+04  mag=    82.0003
   7 F= -.14576537E+04 E0= -.14576164E+04  d E =-.145765E+04  mag=    81.9996
   8 F= -.14576733E+04 E0= -.14576368E+04  d E =-.145767E+04  mag=    82.0001
   9 F= -.14576922E+04 E0= -.14576563E+04  d E =-.145769E+04  mag=    82.0001
   1 F= -.14576927E+04 E0= -.14576567E+04  d E =-.718463E-01  mag=    82.0000
   1 F= -.14589800E+04 E0= -.14589438E+04  d E =-.722295E-01  mag=    85.9977
   1 F= -.14590025E+04 E0= -.14589663E+04  d E =-.145900E+04  mag=    86.0000
   2 F= -.14590089E+04 E0= -.14589739E+04  d E =-.145901E+04  mag=    86.0000
   3 F= -.14590190E+04 E0= -.14589846E+04  d E =-.145902E+04  mag=    86.0000
   4 F= -.14590339E+04 E0= -.14590016E+04  d E =-.145903E+04  mag=    86.0000
   5 F= -.14590485E+04 E0= -.14590163E+04  d E =-.145905E+04  mag=    86.0000
   6 F= -.14590609E+04 E0= -.14590284E+04  d E =-.145906E+04  mag=    86.0000
   7 F= -.14590697E+04 E0= -.14590368E+04  d E =-.145907E+04  mag=    86.0000
   8 F= -.14590736E+04 E0= -.14590408E+04  d E =-.145907E+04  mag=    86.0000
   1 F= -.14590767E+04 E0= -.14590440E+04  d E =-.654660E-01  mag=    86.0000

       N       E                     dE             d eps       ncg     rms          rms(c)
...
DAV:   8    -0.145907963081E+04    0.94634E-02   -0.16111E-02 24720   0.414E-01    0.265E-01
DAV:   9    -0.145907859164E+04    0.10392E-02   -0.11875E-02 23416   0.173E-01    0.218E-01
DAV:  10    -0.145907792455E+04    0.66709E-03   -0.19015E-03 19360   0.978E-02    0.164E-01
DAV:  11    -0.145907708845E+04    0.83610E-03   -0.89961E-04 15480   0.106E-01    0.127E-01
DAV:  12    -0.145907670072E+04    0.38773E-03   -0.20647E-03 20088   0.986E-02    0.949E-02
DAV:  13    -0.145907674174E+04   -0.41021E-04   -0.10585E-03 15328   0.638E-02
   1 F= -.14590767E+04 E0= -.14590440E+04  d E =-.654660E-01  mag=    86.0000

  free  energy   TOTEN  =     -1459.07674174 eV
  energy  without entropy=    -1459.01127574  energy(sigma->0) =    -1459.04400874
```

It started from PET-MAD's structure, slightly shaken. In 22 steps F fell by 2.63 eV, E0 ended at −1459.0440 eV, and the largest force ended at 0.035 eV/Å. The cell's moment is 86.00 μB, against 92.00 without the defect. The last 10 of those steps, a run of their own, took 450 min of wall time on 16 CPU cores.

Its atoms are Li 1 to 24, Cr 25 to 47, As 48 to 59 and Br 60 to 119. These are the relaxed atoms nearest to the defect, and any others that moved far, with the moments that VASP found in their spheres.

| Atom | From the defect (Å) | Offset x, y, z (Å) | Moved (Å) | Moment (μB) |
|---|---|---|---|---|
| Br89 | 2.56 | 2.40 0.85 −0.24 | 0.15 | −0.03 |
| Br118 | 2.60 | −0.83 2.46 −0.18 | 0.18 | −0.03 |
| Br98 | 2.68 | −2.48 −1.00 −0.19 | 0.25 | −0.03 |
| Br69 | 2.69 | 0.67 −2.60 −0.23 | 0.26 | −0.03 |
| Br114 | 2.83 | −0.05 −0.02 2.83 | 0.06 | 0.00 |
| As54 | 3.26 | −0.46 −0.82 −3.12 | 0.22 | −0.10 |
| Li12 | 3.44 | 2.43 0.73 2.33 | 0.70 | 0.00 |
| Li22 | 3.44 | −0.96 2.36 2.32 | 0.52 | 0.00 |
| Li4 | 3.45 | 0.87 −2.40 2.32 | 0.67 | 0.00 |
| Cr31 | 3.51 | 1.53 3.15 −0.12 | 0.24 | 3.33 |
| Li14 | 3.52 | −2.52 −0.77 2.33 | 0.43 | 0.00 |
| Cr27 | 3.75 | −1.69 −3.34 −0.22 | 0.09 | 2.97 |
| As52 | 4.29 | 1.08 2.44 −3.36 | 0.17 | −0.12 |
| Br64 | 4.44 | −1.68 −3.30 2.45 | 0.35 | −0.03 |
| Li23 | 5.38 | 0.05 −0.07 5.38 | 0.34 | 0.00 |

E_defect − E_perfect = −1459.0440 − (−1474.8769) = 15.833 eV.

The error bar lacks the part for the sampling of k, which wasn't measured. The error bar is √(0.000² + 0.004²), which is rounded to 0.01 eV.

Against the pure elements, E_f = 15.833 + (−12.067) = 3.77 ± 0.01 eV. It becomes 3.77 + (−1.89) = 1.88 eV when fixed by the rival phases. The first start shown for this charge has a formation energy lower by 1.150 eV, and that one counts.

#### The Cr interstitial, from void 7

##### Charge 0

VASP printed this energy after each step of the relaxation, in eV, and then these last iterations.

```
   1 F= -.14828765E+04 E0= -.14828330E+04  d E =-.870060E-01  mag=    97.2736
   1 F= -.14852789E+04 E0= -.14852436E+04  d E =-.148528E+04  mag=    97.1114
   2 F= -.14867846E+04 E0= -.14867584E+04  d E =-.148678E+04  mag=    97.0204
   3 F= -.14875041E+04 E0= -.14874777E+04  d E =-.148750E+04  mag=    96.9788
   4 F= -.14876810E+04 E0= -.14876485E+04  d E =-.148768E+04  mag=    96.8437
   5 F= -.14877814E+04 E0= -.14877422E+04  d E =-.148778E+04  mag=    96.1632
   1 F= -.14877815E+04 E0= -.14877427E+04  d E =-.775373E-01  mag=    96.1540
   1 F= -.14879072E+04 E0= -.14878738E+04  d E =-.148791E+04  mag=    96.0000
   2 F= -.14879718E+04 E0= -.14879415E+04  d E =-.148797E+04  mag=    96.0000
   3 F= -.14880013E+04 E0= -.14879711E+04  d E =-.148800E+04  mag=    96.0000
   4 F= -.14880146E+04 E0= -.14879845E+04  d E =-.148801E+04  mag=    96.0000
   5 F= -.14880269E+04 E0= -.14879979E+04  d E =-.148803E+04  mag=    96.0000
   6 F= -.14880312E+04 E0= -.14880018E+04  d E =-.148803E+04  mag=    96.0000
   7 F= -.14880337E+04 E0= -.14880041E+04  d E =-.148803E+04  mag=    96.0000
   8 F= -.14880333E+04 E0= -.14880032E+04  d E =-.148803E+04  mag=    96.0000
   9 F= -.14880362E+04 E0= -.14880058E+04  d E =-.148804E+04  mag=    96.0000
  10 F= -.14879964E+04 E0= -.14879597E+04  d E =-.148800E+04  mag=    96.0000
  11 F= -.14880472E+04 E0= -.14880146E+04  d E =-.148805E+04  mag=    96.0000
   1 F= -.14880472E+04 E0= -.14880147E+04  d E =-.651115E-01  mag=    96.0000

       N       E                     dE             d eps       ncg     rms          rms(c)
DAV:   1    -0.148804724203E+04   -0.14880E+04   -0.39204E-05 10155   0.298E-02    0.245E-02
DAV:   2    -0.148804723810E+04    0.39287E-05   -0.25728E-05  9660   0.194E-02    0.115E-02
DAV:   3    -0.148804724194E+04   -0.38418E-05   -0.85906E-06  9555   0.101E-02    0.103E-02
DAV:   4    -0.148804724428E+04   -0.23400E-05   -0.45959E-06  9300   0.734E-03
   1 F= -.14880472E+04 E0= -.14880147E+04  d E =-.651115E-01  mag=    96.0000

  free  energy   TOTEN  =     -1488.04724428 eV
  energy  without entropy=    -1487.98213276  energy(sigma->0) =    -1488.01468852
```

It started from PET-MAD's structure, slightly shaken. In 19 steps F fell by 5.17 eV, E0 ended at −1488.0147 eV, and the largest force ended at 0.068 eV/Å. The cell's moment is 96.00 μB, against 92.00 without the defect. The last 13 of those steps, a run of their own, took 390 min of wall time on 60 CPU cores.

Its atoms are Li 1 to 24, Cr 25 to 49, As 50 to 61 and Br 62 to 121. These are the relaxed atoms nearest to the defect, and any others that moved far, with the moments that VASP found in their spheres.

| Atom | From the defect (Å) | Offset x, y, z (Å) | Moved (Å) | Moment (μB) |
|---|---|---|---|---|
| Cr49 (the defect's) | 0.00 | 0.00 0.00 0.00 |  | 3.48 |
| As59 | 2.53 | −2.16 −1.01 0.82 | 0.12 | −0.21 |
| Br112 | 2.53 | 2.46 −0.48 0.32 | 0.18 | 0.00 |
| As57 | 2.53 | −0.27 2.31 1.02 | 0.34 | −0.19 |
| Br107 | 2.56 | 0.08 −0.95 −2.38 | 0.07 | −0.04 |
| Cr44 | 2.84 | 0.26 −1.86 2.13 | 0.52 | 3.51 |
| As58 | 3.04 | 0.01 0.66 2.96 | 0.11 | −0.25 |
| Cr41 | 3.10 | −0.72 1.56 −2.58 | 0.22 | 3.47 |
| Cr40 | 3.36 | 2.12 1.73 1.95 | 0.25 | 3.44 |
| Cr42 | 3.45 | −2.40 1.27 2.13 | 0.15 | 3.43 |
| Cr45 | 3.71 | −2.39 −1.79 −2.20 | 0.17 | 3.49 |
| Br97 | 3.72 | 1.70 2.32 −2.37 | 0.12 | −0.03 |
| Br92 | 3.93 | 0.73 −3.83 0.51 | 0.12 | −0.03 |
| Br105 | 3.96 | −3.08 0.66 −2.40 | 0.11 | −0.04 |
| As50 | 5.39 | 1.72 4.02 3.14 | 0.45 | −0.22 |

These pairs are much closer than any of their kind in the perfect crystal: Cr–Cr at 2.84 Å.

E_defect − E_perfect = −1488.0147 − (−1474.8769) = −13.138 eV.

The error bar lacks the part for the sampling of k, which wasn't measured. The error bar is √(0.000² + 0.030²), which is rounded to 0.03 eV.

Against the pure elements, E_f = −13.138 − (−12.067) = −1.07 ± 0.03 eV. It becomes −1.07 − (−1.89) = 0.82 eV when fixed by the rival phases.

##### Charge 0, another start, from void 8

VASP printed this energy after each step of the relaxation, in eV, and then these last iterations.

```
   1 F= -.14869952E+04 E0= -.14869607E+04  d E =-.690795E-01  mag=    96.5557
   1 F= -.14875347E+04 E0= -.14875030E+04  d E =-.148753E+04  mag=    96.7591
   2 F= -.14876671E+04 E0= -.14876423E+04  d E =-.148767E+04  mag=    96.9691
   3 F= -.14877116E+04 E0= -.14876880E+04  d E =-.148771E+04  mag=    96.9986
   4 F= -.14877300E+04 E0= -.14877061E+04  d E =-.148773E+04  mag=    97.0133
   5 F= -.14877421E+04 E0= -.14877173E+04  d E =-.148774E+04  mag=    97.0380
   6 F= -.14877489E+04 E0= -.14877236E+04  d E =-.148775E+04  mag=    97.0588
   7 F= -.14877560E+04 E0= -.14877305E+04  d E =-.148776E+04  mag=    97.0927
   8 F= -.14877594E+04 E0= -.14877338E+04  d E =-.148776E+04  mag=    97.1476
   9 F= -.14877661E+04 E0= -.14877414E+04  d E =-.148777E+04  mag=    97.2838
  10 F= -.14877078E+04 E0= -.14876985E+04  d E =-.148771E+04  mag=    97.8775
  11 F= -.14877910E+04 E0= -.14877718E+04  d E =-.148779E+04  mag=    97.5943
   1 F= -.14877911E+04 E0= -.14877718E+04  d E =-.386388E-01  mag=    97.6007
   1 F= -.14878171E+04 E0= -.14878037E+04  d E =-.267539E-01  mag=    97.7814
   1 F= -.14878175E+04 E0= -.14878040E+04  d E =-.270284E-01  mag=    97.8041
   1 F= -.14878442E+04 E0= -.14878363E+04  d E =-.148784E+04  mag=    97.9379
   2 F= -.14877180E+04 E0= -.14877171E+04  d E =-.148772E+04  mag=    97.9989
   3 F= -.14878814E+04 E0= -.14878773E+04  d E =-.148788E+04  mag=    98.0002
   4 F= -.14878873E+04 E0= -.14878844E+04  d E =-.148789E+04  mag=    97.9998
   5 F= -.14878925E+04 E0= -.14878892E+04  d E =-.148789E+04  mag=    98.0000
   6 F= -.14878951E+04 E0= -.14878915E+04  d E =-.148790E+04  mag=    98.0000
   7 F= -.14878951E+04 E0= -.14878913E+04  d E =-.148790E+04  mag=    97.9977
   8 F= -.14878969E+04 E0= -.14878933E+04  d E =-.148790E+04  mag=    97.9992
   9 F= -.14878889E+04 E0= -.14878860E+04  d E =-.148789E+04  mag=    98.0000
  10 F= -.14879006E+04 E0= -.14878975E+04  d E =-.148790E+04  mag=    97.9995
  11 F= -.14878967E+04 E0= -.14878931E+04  d E =-.148790E+04  mag=    97.9986
  12 F= -.14879012E+04 E0= -.14878978E+04  d E =-.148790E+04  mag=    97.9999
   1 F= -.14879022E+04 E0= -.14878989E+04  d E =-.676131E-02  mag=    98.0149

       N       E                     dE             d eps       ncg     rms          rms(c)
...
DAV:  21    -0.148789847316E+04   -0.29502E-02   -0.30237E-03 24255   0.106E-01    0.349E-01
DAV:  22    -0.148789980030E+04   -0.13271E-02   -0.59656E-04 15405   0.760E-02    0.273E-01
DAV:  23    -0.148790076647E+04   -0.96617E-03   -0.74445E-04 16635   0.641E-02    0.210E-01
DAV:  24    -0.148790181792E+04   -0.10515E-02   -0.92159E-04 17745   0.781E-02    0.142E-01
DAV:  25    -0.148790215182E+04   -0.33390E-03   -0.85554E-04 14520   0.561E-02    0.898E-02
DAV:  26    -0.148790223424E+04   -0.82418E-04   -0.21084E-04 12030   0.492E-02
   1 F= -.14879022E+04 E0= -.14878989E+04  d E =-.676131E-02  mag=    98.0149

  free  energy   TOTEN  =     -1487.90223424 eV
  energy  without entropy=    -1487.89547293  energy(sigma->0) =    -1487.89885358
```

It started from PET-OMat's structure, slightly shaken. In 28 steps F fell by 0.91 eV, E0 ended at −1487.8989 eV, and the largest force ended at 0.020 eV/Å. The cell's moment is 98.00 μB, against 92.00 without the defect. The last 14 of those steps, a run of their own, and the second sampling of k took 313 min of wall time on 60 CPU cores.

Its atoms are Li 1 to 24, Cr 25 to 49, As 50 to 61 and Br 62 to 121. These are the relaxed atoms nearest to the defect, and any others that moved far, with the moments that VASP found in their spheres.

| Atom | From the defect (Å) | Offset x, y, z (Å) | Moved (Å) | Moment (μB) |
|---|---|---|---|---|
| Cr49 (the defect's) | 0.00 | 0.00 0.00 0.00 |  | 3.59 |
| Br79 | 2.55 | −2.45 0.66 −0.16 | 0.24 | 0.00 |
| As58 | 2.57 | 2.25 1.05 −0.64 | 0.11 | −0.17 |
| Br110 | 2.60 | −0.06 0.87 2.45 | 0.06 | −0.04 |
| As60 | 2.64 | 0.17 −2.45 −0.97 | 0.09 | −0.07 |
| Cr42 | 2.82 | −0.18 1.99 −1.99 | 0.56 | 3.52 |
| As59 | 2.84 | 0.01 −0.58 −2.78 | 0.19 | −0.17 |
| Cr34 | 3.18 | −2.18 −1.50 −1.76 | 0.04 | 3.45 |
| Cr43 | 3.24 | 0.73 −1.59 2.72 | 0.20 | 3.48 |
| Cr44 | 3.41 | 2.43 −1.30 −2.01 | 0.06 | 3.50 |
| Cr39 | 3.78 | 2.41 1.75 2.34 | 0.10 | 3.49 |
| Br90 | 3.84 | −1.68 −2.37 2.51 | 0.06 | −0.03 |
| Br69 | 4.00 | −0.64 3.93 −0.36 | 0.11 | −0.03 |
| Br111 | 4.06 | 3.10 −0.70 2.52 | 0.04 | −0.03 |

These pairs are much closer than any of their kind in the perfect crystal: Cr–Cr at 2.82 Å.

E_defect − E_perfect = −1487.8989 − (−1474.8769) = −13.022 eV.

With the second sampling of k the same atoms gave this.

```
   1 F= -.14879021E+04 E0= -.14878990E+04  d E =-.622330E-02  mag=    97.9983
```

There the difference is −1487.8990 − (−1474.8733) = −13.026 eV, which is the one used, as that mesh is denser. The error bar is √(0.004² + 0.001²), which is rounded to 0.01 eV.

Against the pure elements, E_f = −13.026 − (−12.067) = −0.96 ± 0.01 eV. It becomes −0.96 − (−1.89) = 0.93 eV when fixed by the rival phases. The first start shown for this charge has a formation energy lower by 0.112 eV, and that one counts.

#### The Cr-on-Li antisite, on site Li2

##### Charge 0, from Li11

VASP printed this energy after each step of the relaxation, in eV, and then these last iterations.

```
   1 F= -.14845246E+04 E0= -.14844904E+04  d E =-.685418E-01  mag=    97.0139
   1 F= -.14845246E+04 E0= -.14844904E+04  d E =-.685418E-01  mag=    97.0139
   1 F= -.14846638E+04 E0= -.14846241E+04  d E =-.148466E+04  mag=    96.9943
   2 F= -.14847003E+04 E0= -.14846581E+04  d E =-.148470E+04  mag=    97.0019
   3 F= -.14847158E+04 E0= -.14846719E+04  d E =-.148472E+04  mag=    97.0023
   4 F= -.14847221E+04 E0= -.14846775E+04  d E =-.148472E+04  mag=    96.9991
   5 F= -.14847271E+04 E0= -.14846828E+04  d E =-.148473E+04  mag=    96.9999
   6 F= -.14847310E+04 E0= -.14846872E+04  d E =-.148473E+04  mag=    97.0001
   1 F= -.14847334E+04 E0= -.14846905E+04  d E =-.857573E-01  mag=    97.0000
   1 F= -.14847279E+04 E0= -.14846900E+04  d E =-.757733E-01  mag=    97.0000
   1 F= -.14847348E+04 E0= -.14846955E+04  d E =-.785767E-01  mag=    97.0000
   1 F= -.14847373E+04 E0= -.14846983E+04  d E =-.778470E-01  mag=    97.0000
   1 F= -.14847396E+04 E0= -.14847027E+04  d E =-.736881E-01  mag=    97.0000

       N       E                     dE             d eps       ncg     rms          rms(c)
...
DAV:   8    -0.148474267382E+04    0.76332E-02   -0.79788E-03 24480   0.272E-01    0.175E-01
DAV:   9    -0.148474066113E+04    0.20127E-02   -0.11172E-02 23565   0.201E-01    0.154E-01
DAV:  10    -0.148474058513E+04    0.75993E-04   -0.37967E-03 20145   0.931E-02    0.152E-01
DAV:  11    -0.148474024896E+04    0.33618E-03   -0.27167E-04 11745   0.537E-02    0.127E-01
DAV:  12    -0.148473946601E+04    0.78295E-03   -0.28134E-03 21480   0.134E-01    0.745E-02
DAV:  13    -0.148473955939E+04   -0.93385E-04   -0.17608E-03 19245   0.574E-02
   1 F= -.14847396E+04 E0= -.14847027E+04  d E =-.736881E-01  mag=    97.0000

  free  energy   TOTEN  =     -1484.73955939 eV
  energy  without entropy=    -1484.66587129  energy(sigma->0) =    -1484.70271534
```

It started from PET-OMat's structure, slightly shaken. In 13 steps F fell by 0.22 eV, E0 ended at −1484.7027 eV, and the largest force ended at 0.035 eV/Å. The cell's moment is 97.00 μB, against 92.00 without the defect. The last 12 of those steps, a run of their own, and the second sampling of k took 266 min of wall time on 60 CPU cores.

Its atoms are Li 1 to 23, Cr 24 to 48, As 49 to 60 and Br 61 to 120. These are the relaxed atoms nearest to the defect, and any others that moved far, with the moments that VASP found in their spheres.

| Atom | From the defect (Å) | Offset x, y, z (Å) | Moved (Å) | Moment (μB) |
|---|---|---|---|---|
| Cr36 (the defect's) | 0.00 | 0.00 0.00 0.00 | 0.05 | 3.52 |
| Br93 | 2.53 | 0.81 −2.39 0.00 | 0.05 | −0.01 |
| Br112 | 2.55 | −0.85 2.40 −0.06 | 0.08 | 0.00 |
| Br83 | 2.55 | 2.42 0.81 −0.01 | 0.07 | −0.01 |
| Br92 | 2.58 | −2.45 −0.79 −0.03 | 0.09 | 0.00 |
| Br86 | 2.89 | −0.13 0.00 2.88 | 0.08 | −0.03 |
| Br115 | 2.89 | −0.02 0.04 −2.89 | 0.07 | 0.03 |
| Li7 | 3.71 | 1.68 3.30 0.01 | 0.06 | 0.00 |
| Li3 | 3.71 | −1.65 −3.32 −0.06 | 0.07 | 0.00 |
| Li1 | 3.71 | 3.33 −1.63 −0.22 | 0.07 | 0.00 |
| Li21 | 3.84 | −3.45 1.69 −0.17 | 0.04 | 0.00 |
| Li4 | 3.97 | 0.86 −2.46 −3.00 | 0.30 | 0.00 |
| Li12 | 3.97 | 2.54 0.84 −2.94 | 0.28 | 0.00 |
| Cr37 | 3.99 | −2.54 −0.84 2.97 | 0.20 | 3.52 |

E_defect − E_perfect = −1484.7027 − (−1474.8769) = −9.826 eV.

With the second sampling of k the same atoms gave this.

```
   1 F= -.14847364E+04 E0= -.14847002E+04  d E =-.723147E-01  mag=    97.0028
```

There the difference is −1484.7002 − (−1474.8733) = −9.827 eV, which is the one used, as that mesh is denser. The error bar is √(0.001² + 0.002²), which is rounded to 0.01 eV.

Against the pure elements, E_f = −9.827 + (−2.320) − (−12.067) = −0.08 ± 0.01 eV. It becomes −0.08 + (−2.04) − (−1.89) = −0.23 eV when fixed by the rival phases.

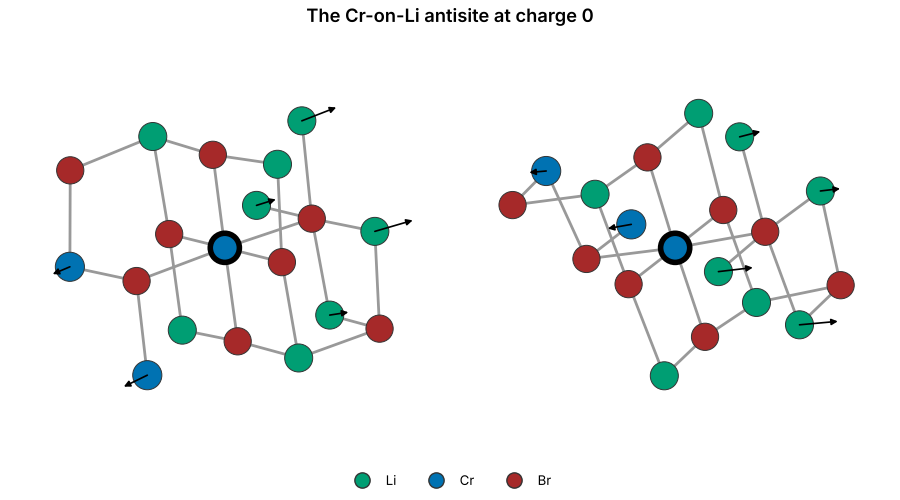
The relaxed atoms within 4.6 Å of the Cr-on-Li antisite at charge 0, in two views. The defect's own atom has a thick black ring. An arrow starts at an atom's new place and shows the move that brought it there, 4 times enlarged, where that is over 0.1 Å.

##### Charge 0, another start

VASP printed this energy after each step of the relaxation, in eV, and then these last iterations.

```
   1 F= -.14829162E+04 E0= -.14828814E+04  d E =-.695748E-01  mag=    96.9990
   1 F= -.14841595E+04 E0= -.14841197E+04  d E =-.797086E-01  mag=    96.9968
   1 F= -.14845117E+04 E0= -.14844681E+04  d E =-.871883E-01  mag=    97.0005
   1 F= -.14846459E+04 E0= -.14846015E+04  d E =-.887372E-01  mag=    97.0001
   1 F= -.14846902E+04 E0= -.14846461E+04  d E =-.882196E-01  mag=    97.0000
   1 F= -.14847074E+04 E0= -.14846635E+04  d E =-.878624E-01  mag=    97.0000

       N       E                     dE             d eps       ncg     rms          rms(c)
...
DAV:   9    -0.148471725681E+04    0.16349E-01   -0.71151E-02 26288   0.513E-01    0.418E-01
DAV:  10    -0.148471328159E+04    0.39752E-02   -0.23366E-02 26424   0.267E-01    0.393E-01
DAV:  11    -0.148471066634E+04    0.26153E-02   -0.34166E-03 24384   0.153E-01    0.279E-01
DAV:  12    -0.148470684849E+04    0.38178E-02   -0.75792E-03 22872   0.272E-01    0.154E-01
DAV:  13    -0.148470721464E+04   -0.36614E-03   -0.95291E-03 22328   0.138E-01    0.121E-01
DAV:  14    -0.148470742229E+04   -0.20765E-03   -0.16843E-03 18680   0.642E-02
   1 F= -.14847074E+04 E0= -.14846635E+04  d E =-.878624E-01  mag=    97.0000

  free  energy   TOTEN  =     -1484.70742229 eV
  energy  without entropy=    -1484.61955992  energy(sigma->0) =    -1484.66349110
```

It started from PET-MAD's structure, slightly shaken. In 6 steps F fell by 1.79 eV, E0 ended at −1484.6635 eV, and the largest force ended at 0.106 eV/Å. The cell's moment is 97.00 μB, against 92.00 without the defect. The relaxation took 450 min of wall time on 16 CPU cores.

Its atoms are Li 1 to 23, Cr 24 to 48, As 49 to 60 and Br 61 to 120. These are the relaxed atoms nearest to the defect, and any others that moved far, with the moments that VASP found in their spheres.

| Atom | From the defect (Å) | Offset x, y, z (Å) | Moved (Å) | Moment (μB) |
|---|---|---|---|---|
| Cr36 (the defect's) | 0.00 | 0.00 0.00 0.00 | 0.04 | 3.52 |
| Br117 | 2.53 | −0.81 2.40 0.05 | 0.06 | −0.01 |
| Br65 | 2.54 | 0.85 −2.39 0.13 | 0.10 | 0.00 |
| Br97 | 2.56 | −2.43 −0.80 0.06 | 0.06 | −0.01 |
| Br115 | 2.58 | 2.45 0.80 0.12 | 0.08 | 0.01 |
| Br99 | 2.83 | 0.18 0.00 −2.82 | 0.08 | −0.02 |
| Br92 | 2.92 | 0.04 −0.02 2.92 | 0.05 | 0.03 |
| Li6 | 3.70 | −1.68 −3.29 0.04 | 0.06 | 0.00 |
| Li23 | 3.73 | −3.34 1.64 0.27 | 0.07 | 0.00 |
| Li21 | 3.74 | 1.66 3.35 0.13 | 0.09 | 0.00 |
| Li4 | 3.86 | 3.46 −1.69 0.26 | 0.06 | 0.00 |
| Cr47 | 3.90 | 2.59 0.84 −2.79 | 0.09 | 3.51 |
| Li13 | 3.95 | −2.52 −0.82 2.93 | 0.20 | 0.00 |
| Li20 | 4.01 | −0.84 2.48 3.03 | 0.27 | 0.00 |

E_defect − E_perfect = −1484.6635 − (−1474.8769) = −9.787 eV.

The error bar lacks the part for the sampling of k, which wasn't measured. The error bar is √(0.000² + 0.196²), which is rounded to 0.20 eV.

Against the pure elements, E_f = −9.787 + (−2.320) − (−12.067) = −0.04 ± 0.20 eV. It becomes −0.04 + (−2.04) − (−1.89) = −0.19 eV when fixed by the rival phases. The first start shown for this charge has a formation energy lower by 0.040 eV, and that one counts.

#### The Cr-on-As antisite, on site As2

##### Charge 0

VASP printed this energy after each step of the relaxation, in eV, and then these last iterations.

```
   1 F= -.14513817E+04 E0= -.14513680E+04  d E =-.273226E-01  mag=    98.9171
   1 F= -.14513817E+04 E0= -.14513680E+04  d E =-.273226E-01  mag=    98.9171
   1 F= -.14602719E+04 E0= -.14602648E+04  d E =-.146027E+04  mag=    97.0012
   2 F= -.14646821E+04 E0= -.14646773E+04  d E =-.146468E+04  mag=    97.0018
   3 F= -.14677383E+04 E0= -.14677300E+04  d E =-.146774E+04  mag=    97.0003
   4 F= -.14697151E+04 E0= -.14697014E+04  d E =-.146972E+04  mag=    97.0000
   1 F= -.14697156E+04 E0= -.14697020E+04  d E =-.272386E-01  mag=    97.0000
   1 F= -.14697156E+04 E0= -.14697035E+04  d E =-.241998E-01  mag=    97.0137
   1 F= -.14704069E+04 E0= -.14703803E+04  d E =-.147041E+04  mag=    88.9988
   2 F= -.14709864E+04 E0= -.14709614E+04  d E =-.147099E+04  mag=    88.9991
   3 F= -.14713325E+04 E0= -.14713133E+04  d E =-.147133E+04  mag=    89.0008
   4 F= -.14715795E+04 E0= -.14715687E+04  d E =-.147158E+04  mag=    89.0012
   5 F= -.14717537E+04 E0= -.14717435E+04  d E =-.147175E+04  mag=    89.0015
   6 F= -.14718694E+04 E0= -.14718566E+04  d E =-.147187E+04  mag=    88.9995
   7 F= -.14719186E+04 E0= -.14719055E+04  d E =-.147192E+04  mag=    88.9998
   8 F= -.14719297E+04 E0= -.14719160E+04  d E =-.147193E+04  mag=    89.0003
   9 F= -.14719785E+04 E0= -.14719664E+04  d E =-.147198E+04  mag=    89.0003
  10 F= -.14720012E+04 E0= -.14719911E+04  d E =-.147200E+04  mag=    89.0002
  11 F= -.14720224E+04 E0= -.14720141E+04  d E =-.147202E+04  mag=    88.9998
  12 F= -.14720464E+04 E0= -.14720402E+04  d E =-.147205E+04  mag=    88.9998
  13 F= -.14720768E+04 E0= -.14720722E+04  d E =-.147208E+04  mag=    88.9996
  14 F= -.14721086E+04 E0= -.14721017E+04  d E =-.147211E+04  mag=    89.0000
  15 F= -.14721274E+04 E0= -.14721202E+04  d E =-.147213E+04  mag=    88.9999
   1 F= -.14721274E+04 E0= -.14721202E+04  d E =-.143966E-01  mag=    89.0000

       N       E                     dE             d eps       ncg     rms          rms(c)
DAV:   1    -0.147212744964E+04   -0.14721E+04   -0.24222E-05  9660   0.276E-02    0.195E-02
DAV:   2    -0.147212744548E+04    0.41599E-05   -0.24721E-05  9480   0.172E-02    0.944E-03
DAV:   3    -0.147212744506E+04    0.42780E-06   -0.82649E-06  9390   0.957E-03    0.913E-03
DAV:   4    -0.147212744578E+04   -0.72666E-06   -0.44000E-06  9300   0.659E-03
   1 F= -.14721274E+04 E0= -.14721202E+04  d E =-.143966E-01  mag=    89.0000

  free  energy   TOTEN  =     -1472.12744578 eV
  energy  without entropy=    -1472.11304921  energy(sigma->0) =    -1472.12024749
```

It started from PET-MAD's structure, slightly shaken. In 24 steps F fell by 20.75 eV, E0 ended at −1472.1202 eV, and the largest force ended at 0.068 eV/Å. The relaxation hadn't ended, with about 0.08 eV still to gain, so the energy is an upper bound. The cell's moment is 89.00 μB, against 92.00 without the defect. The last 17 of those steps, a run of their own, and the second sampling of k took 365 min of wall time on 60 CPU cores.

Its atoms are Li 1 to 24, Cr 25 to 49, As 50 to 60 and Br 61 to 120. These are the relaxed atoms nearest to the defect, and any others that moved far, with the moments that VASP found in their spheres.

| Atom | From the defect (Å) | Offset x, y, z (Å) | Moved (Å) | Moment (μB) |
|---|---|---|---|---|
| Cr49 (the defect's) | 0.00 | 0.00 0.00 0.00 | 0.38 | 3.73 |
| Br61 | 2.57 | −1.72 1.90 −0.16 | 1.84 | −0.01 |
| As57 | 2.64 | −0.21 −1.74 1.98 | 0.26 | −0.31 |
| Cr40 | 2.73 | 2.14 −1.17 1.22 | 0.26 | 3.52 |
| As50 | 2.75 | 1.49 1.32 1.90 | 0.25 | −0.20 |
| Br96 | 2.76 | 1.24 −0.19 −2.46 | 0.89 | −0.03 |
| Cr26 | 3.06 | −1.01 1.61 2.40 | 1.32 | 3.51 |
| Cr42 | 3.30 | −2.68 −1.45 1.26 | 0.27 | 3.58 |
| As55 | 3.49 | 1.53 3.14 0.17 | 0.29 | −0.04 |
| Cr41 | 3.73 | −0.95 −1.11 −3.44 | 0.22 | 3.50 |
| Br111 | 3.96 | 2.20 −3.26 −0.49 | 0.10 | −0.02 |
| Cr25 | 4.01 | 0.71 2.20 −3.27 | 0.18 | 3.52 |
| Br71 | 4.07 | 4.05 −0.16 −0.36 | 0.13 | −0.01 |
| Br64 | 4.13 | −1.68 1.33 −3.53 | 0.41 | −0.04 |
| Br68 | 4.41 | −3.38 0.75 2.73 | 0.54 | −0.02 |
| Cr36 | 4.98 | −4.53 1.96 0.70 | 0.30 | −3.60 |
| Li15 | 6.72 | 1.80 −0.33 −6.47 | 0.38 | 0.00 |

On the way, 1 of the magnetic ions' moments turned over, so this energy also has that change of spin order in it.

These pairs are much closer than any of their kind in the perfect crystal: Cr–Cr at 2.73 Å.

E_defect − E_perfect = −1472.1202 − (−1474.8769) = 2.757 eV.

With the second sampling of k the same atoms gave this.

```
   1 F= -.14721176E+04 E0= -.14721102E+04  d E =-.146741E-01  mag=    89.0008
```

There the difference is −1472.1102 − (−1474.8733) = 2.763 eV, which is the one used, as that mesh is denser. The error bar is √(0.006² + 0.076²), which is rounded to 0.08 eV.

Against the pure elements, E_f = 2.763 − (−12.067) + (−14.594) = 0.24 ± 0.08 eV. It becomes 0.24 − (−1.89) + (0.08) = 2.20 eV when fixed by the rival phases.

#### The As vacancy, on site As2

##### Charge 0

VASP printed this energy after each step of the relaxation, in eV, and then these last iterations.

```
   1 F= -.14424980E+04 E0= -.14424749E+04  d E =-.462201E-01  mag=    91.0002
   1 F= -.14502653E+04 E0= -.14502525E+04  d E =-.145027E+04  mag=    91.0058
   2 F= -.14540354E+04 E0= -.14540292E+04  d E =-.145404E+04  mag=    90.9993
   3 F= -.14558919E+04 E0= -.14558876E+04  d E =-.145589E+04  mag=    91.0018
   4 F= -.14569175E+04 E0= -.14569102E+04  d E =-.145692E+04  mag=    91.0008
   5 F= -.14574009E+04 E0= -.14573870E+04  d E =-.145740E+04  mag=    90.9998
   6 F= -.14576158E+04 E0= -.14575941E+04  d E =-.145762E+04  mag=    90.9999
   7 F= -.14578068E+04 E0= -.14577787E+04  d E =-.145781E+04  mag=    91.0003
   8 F= -.14579962E+04 E0= -.14579666E+04  d E =-.145800E+04  mag=    90.9997
   9 F= -.14581631E+04 E0= -.14581386E+04  d E =-.145816E+04  mag=    91.0001
  10 F= -.14583280E+04 E0= -.14583132E+04  d E =-.145833E+04  mag=    91.0001
  11 F= -.14584925E+04 E0= -.14584872E+04  d E =-.145849E+04  mag=    90.9998
  12 F= -.14586368E+04 E0= -.14586358E+04  d E =-.145864E+04  mag=    90.9998
  13 F= -.14587515E+04 E0= -.14587512E+04  d E =-.145875E+04  mag=    90.9999
   1 F= -.14587518E+04 E0= -.14587514E+04  d E =-.619753E-03  mag=    91.0112
   1 F= -.14588900E+04 E0= -.14588895E+04  d E =-.145889E+04  mag=    91.0000
   2 F= -.14589421E+04 E0= -.14589416E+04  d E =-.145894E+04  mag=    91.0000
   3 F= -.14589664E+04 E0= -.14589659E+04  d E =-.145897E+04  mag=    91.0000
   4 F= -.14589710E+04 E0= -.14589705E+04  d E =-.145897E+04  mag=    91.0000
   5 F= -.14589922E+04 E0= -.14589918E+04  d E =-.145899E+04  mag=    91.0000
   6 F= -.14589968E+04 E0= -.14589964E+04  d E =-.145900E+04  mag=    91.0000
   7 F= -.14589982E+04 E0= -.14589978E+04  d E =-.145900E+04  mag=    91.0000
   8 F= -.14589994E+04 E0= -.14589991E+04  d E =-.145900E+04  mag=    91.0000
   1 F= -.14590020E+04 E0= -.14590016E+04  d E =-.715413E-03  mag=    91.0000

       N       E                     dE             d eps       ncg     rms          rms(c)
...
DAV:   3    -0.145905595170E+04    0.28246E+00   -0.25064E-01 25272   0.259E+00    0.163E+00
DAV:   4    -0.145899697787E+04    0.58974E-01   -0.21092E-01 23800   0.175E+00    0.756E-01
DAV:   5    -0.145900264645E+04   -0.56686E-02   -0.70064E-02 25688   0.577E-01    0.477E-01
DAV:   6    -0.145900239971E+04    0.24675E-03   -0.99821E-03 25744   0.207E-01    0.311E-01
DAV:   7    -0.145900218956E+04    0.21014E-03   -0.54971E-03 25704   0.180E-01    0.170E-01
DAV:   8    -0.145900195508E+04    0.23449E-03   -0.17338E-03 20008   0.923E-02
   1 F= -.14590020E+04 E0= -.14590016E+04  d E =-.715413E-03  mag=    91.0000

  free  energy   TOTEN  =     -1459.00195508 eV
  energy  without entropy=    -1459.00123966  energy(sigma->0) =    -1459.00159737
```

It started from PET-MAD's structure, slightly shaken. In 24 steps F fell by 16.50 eV, E0 ended at −1459.0016 eV, and the largest force ended at 0.056 eV/Å. The cell's moment is 91.00 μB, against 92.00 without the defect. The last 10 of those steps, a run of their own, took 450 min of wall time on 16 CPU cores.

Its atoms are Li 1 to 24, Cr 25 to 48, As 49 to 59 and Br 60 to 119. These are the relaxed atoms nearest to the defect, and any others that moved far, with the moments that VASP found in their spheres.

| Atom | From the defect (Å) | Offset x, y, z (Å) | Moved (Å) | Moment (μB) |
|---|---|---|---|---|
| As56 | 2.45 | −0.04 −1.62 1.84 | 0.17 | −0.40 |
| Cr40 | 2.47 | 2.15 −0.79 0.93 | 0.31 | 3.49 |
| Cr26 | 2.88 | −0.89 1.92 1.95 | 1.13 | 3.50 |
| Cr42 | 2.96 | −2.44 −1.25 1.12 | 0.32 | 3.53 |
| As49 | 3.06 | 1.74 1.59 1.95 | 0.46 | −0.24 |
| Br60 | 3.15 | −1.88 2.50 −0.38 | 1.32 | −0.04 |
| As54 | 3.70 | 1.62 3.32 0.22 | 0.46 | −0.11 |
| Br110 | 3.74 | 2.25 −2.89 −0.75 | 0.22 | −0.05 |
| Br95 | 3.93 | 1.77 −0.19 −3.50 | 0.11 | −0.04 |
| Cr41 | 3.93 | −0.62 −1.04 −3.74 | 0.16 | 3.51 |
| Cr44 | 3.97 | 0.32 −3.90 0.66 | 0.25 | 3.50 |
| As57 | 4.01 | −2.12 −3.39 −0.33 | 0.15 | −0.20 |
| Br70 | 4.08 | 4.03 0.14 −0.66 | 0.24 | −0.02 |
| Br67 | 4.12 | −3.16 0.93 2.47 | 0.55 | −0.03 |
| Cr48 | 4.66 | 3.91 2.42 0.75 | 0.34 | 3.44 |
| Br68 | 4.79 | −0.55 1.35 4.56 | 0.38 | −0.08 |
| Cr35 | 5.44 | 1.88 2.15 4.63 | 0.36 | 3.23 |
| As58 | 5.52 | −1.87 −4.93 1.64 | 0.34 | −0.11 |
| Br77 | 5.67 | −4.65 −2.18 2.40 | 0.35 | −0.01 |
| Br84 | 7.93 | 1.80 2.20 7.41 | 0.42 | 0.00 |

E_defect − E_perfect = −1459.0016 − (−1474.8769) = 15.875 eV.

The error bar lacks the part for the sampling of k, which wasn't measured. The error bar is √(0.000² + 0.013²), which is rounded to 0.01 eV.

Against the pure elements, E_f = 15.875 + (−14.594) = 1.28 ± 0.01 eV. It becomes 1.28 + (0.08) = 1.36 eV when fixed by the rival phases.

#### The As interstitial, from void 7

##### Charge 0

VASP printed this energy after each step of the relaxation, in eV, and then these last iterations.

```
   1 F= -.14818696E+04 E0= -.14818369E+04  d E =-.653387E-01  mag=    91.4533
   1 F= -.14843469E+04 E0= -.14843078E+04  d E =-.781508E-01  mag=    91.8991
   1 F= -.14862628E+04 E0= -.14862183E+04  d E =-.890207E-01  mag=    92.0081
   1 F= -.14862624E+04 E0= -.14862178E+04  d E =-.891187E-01  mag=    92.0033
   1 F= -.14877390E+04 E0= -.14876923E+04  d E =-.148774E+04  mag=    92.0107
   2 F= -.14886211E+04 E0= -.14885781E+04  d E =-.148862E+04  mag=    91.9999
   3 F= -.14888966E+04 E0= -.14888595E+04  d E =-.148890E+04  mag=    91.9992
   4 F= -.14891260E+04 E0= -.14890907E+04  d E =-.148913E+04  mag=    92.0000
   5 F= -.14892439E+04 E0= -.14892101E+04  d E =-.148924E+04  mag=    91.9999
   6 F= -.14893178E+04 E0= -.14892860E+04  d E =-.148932E+04  mag=    91.9996
   7 F= -.14893471E+04 E0= -.14893143E+04  d E =-.148935E+04  mag=    91.9999
   8 F= -.14893653E+04 E0= -.14893319E+04  d E =-.148937E+04  mag=    92.0000
   9 F= -.14893708E+04 E0= -.14893387E+04  d E =-.148937E+04  mag=    91.9998
  10 F= -.14893805E+04 E0= -.14893474E+04  d E =-.148938E+04  mag=    92.0000
   1 F= -.14893821E+04 E0= -.14893489E+04  d E =-.663136E-01  mag=    92.0000

       N       E                     dE             d eps       ncg     rms          rms(c)
...
DAV:   4    -0.148938215827E+04    0.64002E-01   -0.24997E-01 25680   0.188E+00    0.837E-01
DAV:   5    -0.148938440365E+04   -0.22454E-02   -0.73248E-02 25290   0.620E-01    0.566E-01
DAV:   6    -0.148938358651E+04    0.81715E-03   -0.12427E-02 27075   0.264E-01    0.365E-01
DAV:   7    -0.148938292215E+04    0.66435E-03   -0.62241E-03 28935   0.169E-01    0.225E-01
DAV:   8    -0.148938224396E+04    0.67820E-03   -0.18151E-03 21315   0.119E-01    0.106E-01
DAV:   9    -0.148938206672E+04    0.17724E-03   -0.16241E-03 20550   0.844E-02
   1 F= -.14893821E+04 E0= -.14893489E+04  d E =-.663136E-01  mag=    92.0000

  free  energy   TOTEN  =     -1489.38206672 eV
  energy  without entropy=    -1489.31575309  energy(sigma->0) =    -1489.34890991
```

It started from PET-MAD's structure, slightly shaken. In 15 steps F fell by 7.51 eV, E0 ended at −1489.3489 eV, and the largest force ended at 0.028 eV/Å. The cell's moment is 92.00 μB, against 92.00 without the defect. The last 12 of those steps, a run of their own, and the second sampling of k took 383 min of wall time on 60 CPU cores.

Its atoms are Li 1 to 24, Cr 25 to 48, As 49 to 61 and Br 62 to 121. These are the relaxed atoms nearest to the defect, and any others that moved far, with the moments that VASP found in their spheres.

| Atom | From the defect (Å) | Offset x, y, z (Å) | Moved (Å) | Moment (μB) |
|---|---|---|---|---|
| As61 (the defect's) | 0.00 | 0.00 0.00 0.00 |  | −0.13 |
| As58 | 2.46 | −1.16 −2.17 −0.05 | 0.86 | −0.14 |
| As57 | 2.50 | 0.89 0.00 2.33 | 0.46 | −0.09 |
| Cr42 | 2.51 | −1.16 1.45 1.69 | 0.53 | 3.35 |
| Cr44 | 2.70 | 1.40 −2.14 0.86 | 0.41 | 3.36 |
| As56 | 2.89 | 1.18 2.56 0.64 | 0.59 | −0.06 |
| Cr41 | 2.97 | 0.47 0.84 −2.81 | 0.19 | 3.48 |
| Br105 | 3.47 | −1.96 0.01 −2.86 | 0.21 | −0.03 |
| Br107 | 3.59 | 1.24 −1.60 −2.97 | 0.25 | −0.04 |
| Cr40 | 3.61 | 3.14 1.08 1.42 | 0.20 | 3.48 |
| Br112 | 3.64 | 3.48 −1.05 −0.18 | 0.11 | −0.04 |
| Br102 | 3.76 | −3.06 2.18 −0.03 | 0.17 | −0.03 |
| As59 | 3.82 | −0.65 −3.02 2.25 | 0.33 | −0.07 |
| Cr45 | 3.94 | −1.18 −2.42 −2.88 | 0.39 | 3.44 |
| Br79 | 4.12 | −2.97 −0.01 2.86 | 0.36 | −0.06 |
| Cr26 | 4.98 | 0.18 4.58 1.95 | 0.33 | 3.42 |
| Br69 | 4.99 | −1.79 3.44 3.14 | 0.34 | −0.02 |
| Cr39 | 6.04 | 1.34 1.03 5.80 | 0.30 | 3.50 |

E_defect − E_perfect = −1489.3489 − (−1474.8769) = −14.472 eV.

With the second sampling of k the same atoms gave this.

```
   1 F= -.14892993E+04 E0= -.14892627E+04  d E =-.733023E-01  mag=    92.2742
```

There the difference is −1489.2627 − (−1474.8733) = −14.389 eV, which is the one used, as that mesh is denser. The error bar is √(0.083² + 0.007²), which is rounded to 0.08 eV.

Against the pure elements, E_f = −14.389 − (−14.594) = 0.20 ± 0.08 eV. It becomes 0.20 − (0.08) = 0.13 eV when fixed by the rival phases.

#### The As-on-Cr antisite, on site Cr5

##### Charge 0, from Cr2

VASP printed this energy after each step of the relaxation, in eV, and then these last iterations.

```
   1 F= -.14739892E+04 E0= -.14739511E+04  d E =-.761683E-01  mag=    86.6019
   1 F= -.14745808E+04 E0= -.14745446E+04  d E =-.147458E+04  mag=    86.4634
   2 F= -.14747356E+04 E0= -.14747025E+04  d E =-.147474E+04  mag=    86.3564
   3 F= -.14748022E+04 E0= -.14747701E+04  d E =-.147480E+04  mag=    86.3211
   4 F= -.14748298E+04 E0= -.14747988E+04  d E =-.147483E+04  mag=    86.2153
   5 F= -.14748556E+04 E0= -.14748282E+04  d E =-.147486E+04  mag=    86.0758
   6 F= -.14748537E+04 E0= -.14748279E+04  d E =-.147485E+04  mag=    85.9560
   7 F= -.14748917E+04 E0= -.14748665E+04  d E =-.147489E+04  mag=    85.9916
   8 F= -.14749045E+04 E0= -.14748778E+04  d E =-.147490E+04  mag=    85.9723
   9 F= -.14749212E+04 E0= -.14748941E+04  d E =-.147492E+04  mag=    85.9143
  10 F= -.14749357E+04 E0= -.14749094E+04  d E =-.147494E+04  mag=    85.9525
  11 F= -.14749476E+04 E0= -.14749222E+04  d E =-.147495E+04  mag=    85.9983
  12 F= -.14749524E+04 E0= -.14749271E+04  d E =-.147495E+04  mag=    86.0433
  13 F= -.14749560E+04 E0= -.14749310E+04  d E =-.147496E+04  mag=    86.0986
  14 F= -.14749638E+04 E0= -.14749407E+04  d E =-.147496E+04  mag=    86.3053
  15 F= -.14749015E+04 E0= -.14748892E+04  d E =-.147490E+04  mag=    86.8379
  16 F= -.14749831E+04 E0= -.14749665E+04  d E =-.147498E+04  mag=    86.7247
  17 F= -.14749766E+04 E0= -.14749688E+04  d E =-.147498E+04  mag=    86.9978
   1 F= -.14749765E+04 E0= -.14749690E+04  d E =-.150080E-01  mag=    87.0125
   1 F= -.14750595E+04 E0= -.14750544E+04  d E =-.147506E+04  mag=    87.0000
   2 F= -.14751117E+04 E0= -.14751069E+04  d E =-.147511E+04  mag=    87.0000
   3 F= -.14751693E+04 E0= -.14751635E+04  d E =-.147517E+04  mag=    87.0000
   4 F= -.14751879E+04 E0= -.14751807E+04  d E =-.147519E+04  mag=    87.0000
   5 F= -.14752247E+04 E0= -.14752185E+04  d E =-.147522E+04  mag=    87.0001
   6 F= -.14752386E+04 E0= -.14752326E+04  d E =-.147524E+04  mag=    87.0000
   7 F= -.14752287E+04 E0= -.14752234E+04  d E =-.147523E+04  mag=    87.0000
   1 F= -.14752287E+04 E0= -.14752234E+04  d E =-.105081E-01  mag=    87.0000
   1 F= -.14752287E+04 E0= -.14752236E+04  d E =-.102462E-01  mag=    86.9947
   1 F= -.14752469E+04 E0= -.14752417E+04  d E =-.147525E+04  mag=    87.0000
   2 F= -.14752392E+04 E0= -.14752351E+04  d E =-.147524E+04  mag=    87.0000
   3 F= -.14752503E+04 E0= -.14752460E+04  d E =-.147525E+04  mag=    87.0000
   4 F= -.14752523E+04 E0= -.14752482E+04  d E =-.147525E+04  mag=    87.0000
   5 F= -.14752528E+04 E0= -.14752488E+04  d E =-.147525E+04  mag=    87.0000
   6 F= -.14752513E+04 E0= -.14752475E+04  d E =-.147525E+04  mag=    87.0000
   7 F= -.14752540E+04 E0= -.14752501E+04  d E =-.147525E+04  mag=    87.0000
   8 F= -.14752538E+04 E0= -.14752497E+04  d E =-.147525E+04  mag=    87.0000
   9 F= -.14752548E+04 E0= -.14752509E+04  d E =-.147525E+04  mag=    87.0000
  10 F= -.14752531E+04 E0= -.14752493E+04  d E =-.147525E+04  mag=    87.0000
  11 F= -.14752547E+04 E0= -.14752509E+04  d E =-.147525E+04  mag=    87.0000
   1 F= -.14752555E+04 E0= -.14752518E+04  d E =-.733064E-02  mag=    87.0000

       N       E                     dE             d eps       ncg     rms          rms(c)
...
DAV:   5    -0.147526813395E+04   -0.36606E-02   -0.18157E-01 24568   0.945E-01    0.562E-01
DAV:   6    -0.147526606335E+04    0.20706E-02   -0.34976E-02 28088   0.357E-01    0.406E-01
DAV:   7    -0.147526203563E+04    0.40277E-02   -0.99885E-03 25768   0.248E-01    0.262E-01
DAV:   8    -0.147525632739E+04    0.57082E-02   -0.63769E-03 23160   0.254E-01    0.146E-01
DAV:   9    -0.147525560804E+04    0.71935E-03   -0.89055E-03 22984   0.173E-01    0.127E-01
DAV:  10    -0.147525547139E+04    0.13665E-03   -0.18840E-03 18536   0.748E-02
   1 F= -.14752555E+04 E0= -.14752518E+04  d E =-.733064E-02  mag=    87.0000

  free  energy   TOTEN  =     -1475.25547139 eV
  energy  without entropy=    -1475.24814075  energy(sigma->0) =    -1475.25180607
```

It started from PET-OMat's structure, slightly shaken. In 40 steps F fell by 1.27 eV, E0 ended at −1475.2518 eV, and the largest force ended at 0.044 eV/Å. The cell's moment is 87.00 μB, against 92.00 without the defect. The last 13 of those steps, a run of their own, and the second sampling of k took 420 min of wall time on 16 CPU cores.

Its atoms are Li 1 to 24, Cr 25 to 47, As 48 to 60 and Br 61 to 120. These are the relaxed atoms nearest to the defect, and any others that moved far, with the moments that VASP found in their spheres.

| Atom | From the defect (Å) | Offset x, y, z (Å) | Moved (Å) | Moment (μB) |
|---|---|---|---|---|
| As54 (the defect's) | 0.00 | 0.00 0.00 0.00 | 1.07 | 0.09 |
| As55 | 2.41 | 1.95 −0.87 1.12 | 0.97 | −0.26 |
| As60 | 2.53 | 1.50 1.50 −1.37 | 0.50 | −0.08 |
| As49 | 2.55 | −0.31 −2.15 −1.33 | 0.18 | −0.10 |
| Br118 | 3.41 | −1.58 2.88 0.89 | 0.47 | −0.04 |
| Br98 | 3.43 | −3.23 −0.62 0.96 | 0.49 | −0.04 |
| Cr28 | 3.62 | 1.94 −3.04 −0.29 | 0.23 | 3.40 |
| Cr36 | 3.67 | 3.63 0.28 −0.41 | 0.34 | 3.42 |
| Cr45 | 3.73 | 0.60 3.67 −0.26 | 0.34 | 3.47 |
| Br91 | 3.81 | −2.83 1.48 −2.08 | 0.22 | −0.05 |
| Cr30 | 3.86 | −2.63 −2.81 −0.25 | 0.46 | 3.45 |
| Br99 | 3.86 | −0.75 −0.95 3.67 | 0.22 | −0.05 |
| As52 | 3.94 | 2.86 2.66 0.54 | 0.36 | −0.10 |
| As50 | 3.95 | −0.44 −3.88 0.58 | 0.33 | −0.10 |
| Cr46 | 4.03 | 1.68 −0.22 3.65 | 0.35 | 3.12 |
| Br119 | 4.32 | 0.86 2.21 3.61 | 0.36 | −0.05 |
| Cr47 | 4.74 | −4.66 0.29 −0.87 | 0.30 | 3.22 |
| Cr27 | 5.10 | −0.04 −3.39 3.81 | 0.34 | 3.50 |
| Br70 | 5.34 | 2.40 −2.61 3.99 | 0.38 | −0.06 |
| As51 | 5.61 | 3.00 4.59 −1.21 | 0.65 | −0.04 |
| Br108 | 5.98 | 0.37 5.87 1.05 | 0.35 | −0.04 |

E_defect − E_perfect = −1475.2518 − (−1474.8769) = −0.375 eV.

With the second sampling of k the same atoms gave this.

```
   1 F= -.14752608E+04 E0= -.14752572E+04  d E =-.713888E-02  mag=    87.0029
```

There the difference is −1475.2572 − (−1474.8733) = −0.384 eV, which is the one used, as that mesh is denser. The error bar is √(0.009² + 0.001²), which is rounded to 0.01 eV.

Against the pure elements, E_f = −0.384 + (−12.067) − (−14.594) = 2.14 ± 0.01 eV. It becomes 2.14 + (−1.89) − (0.08) = 0.17 eV when fixed by the rival phases.

##### Charge 0, another start

VASP printed this energy after each step of the relaxation, in eV, and then these last iterations.

```
   1 F= -.14674521E+04 E0= -.14674384E+04  d E =-.273748E-01  mag=    89.0080
   1 F= -.14708124E+04 E0= -.14707866E+04  d E =-.147081E+04  mag=    81.3650
   2 F= -.14725536E+04 E0= -.14725258E+04  d E =-.147255E+04  mag=    81.2656
   3 F= -.14730243E+04 E0= -.14730024E+04  d E =-.147302E+04  mag=    81.0987
   4 F= -.14732152E+04 E0= -.14731847E+04  d E =-.147322E+04  mag=    81.0245
   5 F= -.14733482E+04 E0= -.14733156E+04  d E =-.147335E+04  mag=    81.1361
   6 F= -.14734407E+04 E0= -.14734076E+04  d E =-.147344E+04  mag=    81.2686
   7 F= -.14735259E+04 E0= -.14734945E+04  d E =-.147353E+04  mag=    81.3652
   8 F= -.14736024E+04 E0= -.14735713E+04  d E =-.147360E+04  mag=    81.2187
   9 F= -.14736963E+04 E0= -.14736681E+04  d E =-.147370E+04  mag=    81.0332
   1 F= -.14735041E+04 E0= -.14734685E+04  d E =-.712686E-01  mag=    88.8451
   1 F= -.14736972E+04 E0= -.14736698E+04  d E =-.547270E-01  mag=    89.0019
   1 F= -.14738221E+04 E0= -.14737994E+04  d E =-.453527E-01  mag=    89.0028
   1 F= -.14738736E+04 E0= -.14738530E+04  d E =-.410635E-01  mag=    89.0000
   1 F= -.14738911E+04 E0= -.14738720E+04  d E =-.381356E-01  mag=    89.0000
   1 F= -.14738994E+04 E0= -.14738830E+04  d E =-.328736E-01  mag=    89.0000

       N       E                     dE             d eps       ncg     rms          rms(c)
...
DAV:  10    -0.147390766357E+04    0.10176E-01   -0.29991E-02 26392   0.380E-01    0.385E-01
DAV:  11    -0.147390408321E+04    0.35804E-02   -0.10139E-02 27216   0.216E-01    0.275E-01
DAV:  12    -0.147389990741E+04    0.41758E-02   -0.42587E-03 21944   0.229E-01    0.150E-01
DAV:  13    -0.147389936662E+04    0.54079E-03   -0.77682E-03 21168   0.154E-01    0.114E-01
DAV:  14    -0.147389955872E+04   -0.19209E-03   -0.25460E-03 18584   0.761E-02    0.814E-02
DAV:  15    -0.147389941199E+04    0.14673E-03   -0.25994E-04 11080   0.604E-02
   1 F= -.14738994E+04 E0= -.14738830E+04  d E =-.328736E-01  mag=    89.0000

  free  energy   TOTEN  =     -1473.89941199 eV
  energy  without entropy=    -1473.86653835  energy(sigma->0) =    -1473.88297517
```

It started from PET-MAD's structure, slightly shaken. In 16 steps F fell by 6.45 eV, E0 ended at −1473.8830 eV, and the largest force ended at 0.130 eV/Å. The cell's moment is 89.00 μB, against 92.00 without the defect. The last 6 of those steps, a run of their own, took 450 min of wall time on 16 CPU cores.

Its atoms are Li 1 to 24, Cr 25 to 47, As 48 to 60 and Br 61 to 120. These are the relaxed atoms nearest to the defect, and any others that moved far, with the moments that VASP found in their spheres.

| Atom | From the defect (Å) | Offset x, y, z (Å) | Moved (Å) | Moment (μB) |
|---|---|---|---|---|
| As54 (the defect's) | 0.00 | 0.00 0.00 0.00 | 0.61 | 0.00 |
| Br64 | 2.57 | −0.76 2.42 −0.39 | 0.13 | −0.02 |
| As56 | 2.61 | 0.20 0.69 2.51 | 0.63 | −0.10 |
| Br96 | 2.64 | 2.48 0.81 −0.47 | 0.13 | −0.03 |
| Br104 | 2.70 | −2.49 −0.95 −0.44 | 0.12 | −0.02 |
| Br106 | 2.77 | 0.77 −2.61 −0.52 | 0.08 | −0.02 |
| Br102 | 3.33 | −0.02 −0.05 −3.33 | 0.09 | 0.00 |
| Cr25 | 3.68 | 1.69 3.22 −0.58 | 0.08 | 3.50 |
| Cr44 | 3.77 | −1.64 −3.35 −0.54 | 0.24 | 3.49 |
| As58 | 3.90 | −1.30 −2.51 2.69 | 0.26 | −0.06 |
| Cr41 | 4.20 | −2.00 −0.13 3.70 | 0.36 | 3.43 |
| Li19 | 4.22 | 0.88 −2.51 −3.27 | 0.07 | 0.00 |
| Br111 | 4.26 | 2.95 −2.21 2.14 | 0.05 | −0.03 |
| Li15 | 4.29 | 2.51 0.71 −3.40 | 0.05 | 0.00 |
| Cr40 | 4.33 | 2.59 0.07 3.47 | 0.36 | 3.52 |
| As57 | 4.48 | 0.24 −1.10 4.34 | 0.69 | −0.05 |

These pairs are much closer than any of their kind in the perfect crystal: Br–As at 2.57 Å, As–Br at 2.64 Å, As–Br at 2.70 Å and As–Br at 2.77 Å.

E_defect − E_perfect = −1473.8830 − (−1474.8769) = 0.994 eV.

The error bar lacks the part for the sampling of k, which wasn't measured. The error bar is √(0.000² + 0.077²), which is rounded to 0.08 eV.

Against the pure elements, E_f = 0.994 + (−12.067) − (−14.594) = 3.52 ± 0.08 eV. It becomes 3.52 + (−1.89) − (0.08) = 1.55 eV when fixed by the rival phases. The first start shown for this charge has a formation energy lower by 1.378 eV, and that one counts.

#### The As-on-Br antisite, on site Br1

##### Charge 0, from Br10

VASP printed this energy after each step of the relaxation, in eV, and then these last iterations.

```
   1 F= -.14734194E+04 E0= -.14733944E+04  d E =-.499000E-01  mag=    90.0145
   1 F= -.14738407E+04 E0= -.14738169E+04  d E =-.147384E+04  mag=    90.0183
   2 F= -.14740029E+04 E0= -.14739828E+04  d E =-.147400E+04  mag=    90.0152
   3 F= -.14740649E+04 E0= -.14740491E+04  d E =-.147406E+04  mag=    90.0205
   4 F= -.14741124E+04 E0= -.14741019E+04  d E =-.147411E+04  mag=    90.0113
   5 F= -.14741414E+04 E0= -.14741329E+04  d E =-.147414E+04  mag=    90.0149
   6 F= -.14741638E+04 E0= -.14741559E+04  d E =-.147416E+04  mag=    90.0182
   7 F= -.14741802E+04 E0= -.14741728E+04  d E =-.147418E+04  mag=    90.0228
   8 F= -.14741969E+04 E0= -.14741891E+04  d E =-.147420E+04  mag=    90.0283
   1 F= -.14741969E+04 E0= -.14741891E+04  d E =-.156468E-01  mag=    90.0318
   1 F= -.14742060E+04 E0= -.14741986E+04  d E =-.147421E+04  mag=    90.0273
   2 F= -.14742137E+04 E0= -.14742074E+04  d E =-.147421E+04  mag=    90.0193
   3 F= -.14742189E+04 E0= -.14742130E+04  d E =-.147422E+04  mag=    90.0180
   4 F= -.14742216E+04 E0= -.14742172E+04  d E =-.147422E+04  mag=    90.0148
   5 F= -.14742240E+04 E0= -.14742208E+04  d E =-.147422E+04  mag=    90.0135
   6 F= -.14742270E+04 E0= -.14742242E+04  d E =-.147423E+04  mag=    90.0127
   7 F= -.14742293E+04 E0= -.14742269E+04  d E =-.147423E+04  mag=    90.0109
   8 F= -.14742289E+04 E0= -.14742269E+04  d E =-.147423E+04  mag=    90.0086
   1 F= -.14742318E+04 E0= -.14742296E+04  d E =-.434869E-02  mag=    90.0096

       N       E                     dE             d eps       ncg     rms          rms(c)
...
DAV:   6    -0.147424496104E+04    0.59753E-02   -0.46583E-02 25736   0.447E-01    0.620E-01
DAV:   7    -0.147423915486E+04    0.58062E-02   -0.19453E-02 29304   0.322E-01    0.401E-01
DAV:   8    -0.147423340458E+04    0.57503E-02   -0.80768E-03 23432   0.284E-01    0.191E-01
DAV:   9    -0.147423183005E+04    0.15745E-02   -0.92328E-03 22888   0.211E-01    0.167E-01
DAV:  10    -0.147423196852E+04   -0.13847E-03   -0.45065E-03 21272   0.981E-02    0.163E-01
DAV:  11    -0.147423176314E+04    0.20537E-03   -0.26079E-04 11648   0.484E-02
   1 F= -.14742318E+04 E0= -.14742296E+04  d E =-.434869E-02  mag=    90.0096

  free  energy   TOTEN  =     -1474.23176314 eV
  energy  without entropy=    -1474.22741445  energy(sigma->0) =    -1474.22958880
```

It started from PET-OMat's structure, slightly shaken. In 19 steps F fell by 0.81 eV, E0 ended at −1474.2296 eV, and the largest force ended at 0.040 eV/Å. The cell's moment is 90.01 μB, against 92.00 without the defect. The last 10 of those steps, a run of their own, took 450 min of wall time on 16 CPU cores.

Its atoms are Li 1 to 24, Cr 25 to 48, As 49 to 61 and Br 62 to 120. These are the relaxed atoms nearest to the defect, and any others that moved far, with the moments that VASP found in their spheres.

| Atom | From the defect (Å) | Offset x, y, z (Å) | Moved (Å) | Moment (μB) |
|---|---|---|---|---|
| As61 (the defect's) | 0.00 | 0.00 0.00 0.00 | 1.03 | −0.32 |
| As49 | 2.50 | −0.62 1.65 −1.78 | 0.56 | −0.16 |
| Cr39 | 2.55 | −2.26 −0.91 0.75 | 0.23 | 3.16 |
| Cr35 | 2.60 | −0.61 2.39 0.84 | 0.30 | 3.33 |
| Cr40 | 2.71 | −0.01 −0.89 −2.56 | 0.68 | 3.30 |
| Br108 | 3.38 | 2.00 −2.18 −1.64 | 0.42 | −0.04 |
| As57 | 3.42 | −2.43 −1.60 −1.80 | 0.32 | −0.25 |
| Br70 | 3.51 | −3.00 1.54 0.98 | 0.19 | −0.06 |
| Br110 | 3.76 | −1.48 −3.31 0.97 | 0.18 | −0.05 |
| Br120 | 3.80 | 1.79 3.25 0.84 | 0.22 | −0.04 |
| Br99 | 3.99 | 3.39 1.24 −1.69 | 0.16 | −0.05 |
| Br96 | 4.09 | −2.04 −0.83 3.44 | 0.40 | −0.02 |
| As56 | 4.13 | −2.14 0.19 −3.52 | 0.44 | −0.06 |
| Li16 | 4.13 | 0.43 −0.04 4.10 | 0.08 | 0.00 |
| Br86 | 4.29 | −0.46 2.35 3.56 | 0.36 | −0.01 |
| Cr26 | 4.76 | −2.93 2.57 −2.73 | 0.32 | 3.48 |
| Br111 | 5.24 | −0.11 −2.71 −4.49 | 0.35 | −0.04 |
| Li15 | 7.35 | −2.05 −0.90 7.01 | 0.34 | 0.00 |

E_defect − E_perfect = −1474.2296 − (−1474.8769) = 0.647 eV.

The error bar lacks the part for the sampling of k, which wasn't measured. The error bar is √(0.000² + 0.011²), which is rounded to 0.01 eV.

Against the pure elements, E_f = 0.647 − (−14.594) + (−13.062) = 2.18 ± 0.01 eV. It becomes 2.18 − (0.08) + (−1.29) = 0.81 eV when fixed by the rival phases.

##### Charge 0, another start

VASP printed this energy after each step of the relaxation, in eV, and then these last iterations.

```
   1 F= -.14689023E+04 E0= -.14688681E+04  d E =-.684417E-01  mag=    90.0026
   1 F= -.14706514E+04 E0= -.14706237E+04  d E =-.147065E+04  mag=    86.0005
   2 F= -.14717383E+04 E0= -.14717089E+04  d E =-.147174E+04  mag=    85.9995
   3 F= -.14722295E+04 E0= -.14721974E+04  d E =-.147223E+04  mag=    86.0003
   1 F= -.14735630E+04 E0= -.14735295E+04  d E =-.671549E-01  mag=    90.0053
   1 F= -.14738622E+04 E0= -.14738303E+04  d E =-.147386E+04  mag=    90.0025
   2 F= -.14739129E+04 E0= -.14738840E+04  d E =-.147391E+04  mag=    89.9978
   3 F= -.14739274E+04 E0= -.14739011E+04  d E =-.147393E+04  mag=    90.0014
   1 F= -.14739275E+04 E0= -.14739011E+04  d E =-.528402E-01  mag=    90.0000

       N       E                     dE             d eps       ncg     rms          rms(c)
DAV:   1    -0.147392753427E+04   -0.14739E+04   -0.71122E-05 10200   0.576E-02    0.464E-02
DAV:   2    -0.147392753672E+04   -0.24480E-05   -0.82198E-05  9930   0.337E-02    0.216E-02
DAV:   3    -0.147392753715E+04   -0.42857E-06   -0.27209E-05  9705   0.191E-02    0.152E-02
DAV:   4    -0.147392753570E+04    0.14511E-05   -0.10918E-05  9705   0.128E-02
   1 F= -.14739275E+04 E0= -.14739011E+04  d E =-.528402E-01  mag=    90.0000

  free  energy   TOTEN  =     -1473.92753570 eV
  energy  without entropy=    -1473.87469552  energy(sigma->0) =    -1473.90111561
```

It started from PET-MAD's structure, slightly shaken. In 9 steps F fell by 5.03 eV, E0 ended at −1473.9011 eV, and the largest force ended at 0.075 eV/Å. The cell's moment is 90.00 μB, against 92.00 without the defect. The last 5 of those steps, a run of their own, and the second sampling of k took 357 min of wall time on 60 CPU cores.

Its atoms are Li 1 to 24, Cr 25 to 48, As 49 to 61 and Br 62 to 120. These are the relaxed atoms nearest to the defect, and any others that moved far, with the moments that VASP found in their spheres.

| Atom | From the defect (Å) | Offset x, y, z (Å) | Moved (Å) | Moment (μB) |
|---|---|---|---|---|
| As61 (the defect's) | 0.00 | 0.00 0.00 0.00 | 0.16 | −0.63 |
| Cr48 | 2.48 | −1.81 −1.14 1.24 | 0.18 | 3.35 |
| Cr38 | 2.54 | 1.64 −1.00 1.65 | 0.15 | 3.40 |
| Cr44 | 2.56 | −0.52 2.20 1.20 | 0.20 | 3.35 |
| Br118 | 3.42 | 1.29 1.21 2.93 | 0.10 | −0.08 |
| Br94 | 3.54 | 1.27 −1.89 −2.72 | 0.02 | −0.05 |
| Br116 | 3.56 | −2.23 −0.19 −2.77 | 0.04 | −0.06 |
| Br111 | 3.63 | 1.45 3.33 −0.06 | 0.14 | −0.06 |
| Br72 | 3.72 | −1.61 −3.36 −0.03 | 0.07 | −0.05 |
| Br98 | 3.73 | −0.22 −2.23 2.99 | 0.10 | −0.06 |
| As59 | 3.77 | −2.78 1.23 2.24 | 0.10 | −0.06 |
| As60 | 4.08 | 4.04 −0.12 0.52 | 0.04 | −0.08 |
| As58 | 4.13 | −2.82 3.00 0.34 | 0.09 | −0.23 |
| As54 | 4.18 | −4.13 −0.21 0.57 | 0.17 | −0.06 |

E_defect − E_perfect = −1473.9011 − (−1474.8769) = 0.976 eV.

With the second sampling of k the same atoms gave this.

```
   1 F= -.14739250E+04 E0= -.14738991E+04  d E =-.518170E-01  mag=    90.0027
```

There the difference is −1473.8991 − (−1474.8733) = 0.974 eV, which is the one used, as that mesh is denser. The error bar is √(0.002² + 0.032²), which is rounded to 0.03 eV.

Against the pure elements, E_f = 0.974 − (−14.594) + (−13.062) = 2.51 ± 0.03 eV. It becomes 2.51 − (0.08) + (−1.29) = 1.14 eV when fixed by the rival phases. The first start shown for this charge has a formation energy lower by 0.327 eV, and that one counts.

#### The Br vacancy, on site Br1

##### Charge 0

VASP printed this energy after each step of the relaxation, in eV, and then these last iterations.

```
   1 F= -.14245042E+04 E0= -.14244984E+04  d E =-.117074E-01  mag=    89.0022
   1 F= -.14397457E+04 E0= -.14397360E+04  d E =-.143975E+04  mag=    88.8669
   1 F= -.14495545E+04 E0= -.14495169E+04  d E =-.751613E-01  mag=    85.0125
   1 F= -.14495359E+04 E0= -.14494984E+04  d E =-.750882E-01  mag=    93.0083
   1 F= -.14573415E+04 E0= -.14573021E+04  d E =-.145734E+04  mag=    93.0017
   2 F= -.14585906E+04 E0= -.14585546E+04  d E =-.145859E+04  mag=    92.9946
   3 F= -.14593954E+04 E0= -.14593644E+04  d E =-.145940E+04  mag=    92.9991
   4 F= -.14596772E+04 E0= -.14596502E+04  d E =-.145968E+04  mag=    93.0002
   5 F= -.14597509E+04 E0= -.14597260E+04  d E =-.145975E+04  mag=    92.9994
   6 F= -.14597839E+04 E0= -.14597606E+04  d E =-.145978E+04  mag=    93.0000
   7 F= -.14597935E+04 E0= -.14597716E+04  d E =-.145979E+04  mag=    93.0003
   8 F= -.14597988E+04 E0= -.14597783E+04  d E =-.145980E+04  mag=    93.0001
   9 F= -.14598026E+04 E0= -.14597825E+04  d E =-.145980E+04  mag=    93.0001
  10 F= -.14598055E+04 E0= -.14597862E+04  d E =-.145981E+04  mag=    93.0000
  11 F= -.14598088E+04 E0= -.14597909E+04  d E =-.145981E+04  mag=    93.0001
  12 F= -.14598109E+04 E0= -.14597940E+04  d E =-.145981E+04  mag=    93.0001
  13 F= -.14598125E+04 E0= -.14597978E+04  d E =-.145981E+04  mag=    92.9998
  14 F= -.14598145E+04 E0= -.14597996E+04  d E =-.145981E+04  mag=    92.9999
  15 F= -.14598128E+04 E0= -.14597971E+04  d E =-.145981E+04  mag=    93.0000
  16 F= -.14598160E+04 E0= -.14598005E+04  d E =-.145982E+04  mag=    93.0000
  17 F= -.14598158E+04 E0= -.14598006E+04  d E =-.145982E+04  mag=    93.0001
   1 F= -.14598154E+04 E0= -.14597997E+04  d E =-.312722E-01  mag=    93.0000

       N       E                     dE             d eps       ncg     rms          rms(c)
...
DAV:   4    -0.145980967360E+04    0.85016E-01   -0.25166E-01 24420   0.211E+00    0.854E-01
DAV:   5    -0.145981556144E+04   -0.58878E-02   -0.87882E-02 24435   0.673E-01    0.518E-01
DAV:   6    -0.145981588700E+04   -0.32556E-03   -0.13902E-02 28665   0.237E-01    0.336E-01
DAV:   7    -0.145981568976E+04    0.19724E-03   -0.53310E-03 24210   0.152E-01    0.198E-01
DAV:   8    -0.145981538832E+04    0.30144E-03   -0.19520E-03 21750   0.103E-01    0.887E-02
DAV:   9    -0.145981538260E+04    0.57137E-05   -0.97374E-04 16125   0.661E-02
   1 F= -.14598154E+04 E0= -.14597997E+04  d E =-.312722E-01  mag=    93.0000

  free  energy   TOTEN  =     -1459.81538260 eV
  energy  without entropy=    -1459.78411045  energy(sigma->0) =    -1459.79974653
```

It started from PET-MAD's structure, slightly shaken. In 22 steps F fell by 35.31 eV, E0 ended at −1459.7997 eV, and the largest force ended at 0.036 eV/Å. The cell's moment is 93.00 μB, against 92.00 without the defect. The last 19 of those steps, a run of their own, took 390 min of wall time on 60 CPU cores.

Its atoms are Li 1 to 24, Cr 25 to 48, As 49 to 60 and Br 61 to 119. These are the relaxed atoms nearest to the defect, and any others that moved far, with the moments that VASP found in their spheres.

| Atom | From the defect (Å) | Offset x, y, z (Å) | Moved (Å) | Moment (μB) |
|---|---|---|---|---|
| Cr48 | 2.76 | −2.01 −1.35 1.31 | 0.17 | 3.53 |
| Cr44 | 2.82 | −0.52 2.44 1.32 | 0.21 | 3.57 |
| Cr38 | 3.04 | 1.99 −1.24 1.94 | 0.30 | 3.59 |
| Br117 | 3.21 | 1.24 1.06 2.77 | 0.26 | −0.03 |
| Br115 | 3.40 | −2.14 −0.31 −2.62 | 0.14 | −0.04 |
| Br93 | 3.44 | 1.34 −2.00 −2.46 | 0.21 | −0.03 |
| As59 | 3.49 | −2.65 1.09 1.98 | 0.27 | −0.11 |
| Br110 | 3.55 | 1.50 3.22 −0.08 | 0.12 | −0.04 |
| Br97 | 3.65 | −0.18 −2.24 2.88 | 0.16 | −0.05 |
| Br71 | 3.78 | −1.58 −3.43 −0.04 | 0.11 | −0.03 |
| As58 | 4.09 | −2.84 2.93 0.23 | 0.11 | −0.19 |
| Br105 | 4.13 | −0.55 2.94 −2.85 | 0.06 | −0.04 |
| Br113 | 4.20 | 2.98 1.26 −2.68 | 0.01 | −0.04 |
| Cr46 | 4.20 | 3.33 2.08 1.50 | 0.05 | 3.48 |

E_defect − E_perfect = −1459.7997 − (−1474.8769) = 15.077 eV.

The error bar lacks the part for the sampling of k, which wasn't measured. The error bar is √(0.000² + 0.001²), which is rounded to 0.01 eV.

Against the pure elements, E_f = 15.077 + (−13.062) = 2.02 ± 0.01 eV. It becomes 2.02 + (−1.29) = 0.73 eV when fixed by the rival phases.

##### Charge 0, another start, from Br6

VASP printed this energy after each step of the relaxation, in eV, and then these last iterations.

```
   1 F= -.14579913E+04 E0= -.14579586E+04  d E =-.653891E-01  mag=    93.0002
   1 F= -.14579913E+04 E0= -.14579586E+04  d E =-.653999E-01  mag=    92.9965
   1 F= -.14574899E+04 E0= -.14574553E+04  d E =-.691985E-01  mag=    86.9987
   1 F= -.14590088E+04 E0= -.14589724E+04  d E =-.727930E-01  mag=    76.9953
   1 F= -.14591269E+04 E0= -.14590901E+04  d E =-.737105E-01  mag=    76.9997
   1 F= -.14591629E+04 E0= -.14591248E+04  d E =-.762078E-01  mag=    77.0015

       N       E                     dE             d eps       ncg     rms          rms(c)
...
DAV:  12    -0.145916776423E+04    0.35442E-02   -0.51020E-02 27180   0.484E-01    0.626E-01
DAV:  13    -0.145916715789E+04    0.60634E-03   -0.17852E-02 28755   0.260E-01    0.462E-01
DAV:  14    -0.145916367529E+04    0.34826E-02   -0.56815E-03 26190   0.249E-01    0.306E-01
DAV:  15    -0.145916230216E+04    0.13731E-02   -0.95362E-03 23520   0.213E-01    0.191E-01
DAV:  16    -0.145916269603E+04   -0.39387E-03   -0.63690E-03 25170   0.130E-01    0.137E-01
DAV:  17    -0.145916285544E+04   -0.15941E-03   -0.10416E-03 17370   0.648E-02
   1 F= -.14591629E+04 E0= -.14591248E+04  d E =-.762078E-01  mag=    77.0015

  free  energy   TOTEN  =     -1459.16285544 eV
  energy  without entropy=    -1459.08664763  energy(sigma->0) =    -1459.12475154
```

It started from PET-OMat's structure, slightly shaken. In 6 steps F fell by 1.17 eV, E0 ended at −1459.1247 eV, and the largest force ended at 0.294 eV/Å. The cell's moment is 77.00 μB, against 92.00 without the defect. The last 5 of those steps, a run of their own, and the second sampling of k took 373 min of wall time on 60 CPU cores.

Its atoms are Li 1 to 24, Cr 25 to 48, As 49 to 60 and Br 61 to 119. These are the relaxed atoms nearest to the defect, and any others that moved far, with the moments that VASP found in their spheres.

| Atom | From the defect (Å) | Offset x, y, z (Å) | Moved (Å) | Moment (μB) |
|---|---|---|---|---|
| Cr25 | 2.72 | −0.70 2.62 0.15 | 0.27 | −3.50 |
| Li15 | 3.10 | 0.09 −0.04 −3.10 | 0.26 | 0.00 |
| Br64 | 3.12 | −2.81 1.31 0.29 | 0.48 | 0.03 |
| Cr41 | 3.31 | −2.84 −1.11 1.28 | 1.45 | −3.51 |
| Br71 | 3.46 | 2.22 0.21 2.65 | 0.19 | −0.02 |
| Br105 | 3.60 | −1.69 −3.18 0.00 | 0.11 | −0.03 |
| Br62 | 3.61 | −0.75 2.38 −2.61 | 0.28 | 0.00 |
| Br115 | 3.74 | 1.69 3.34 −0.01 | 0.08 | 0.00 |
| Br102 | 3.81 | 0.93 −2.42 −2.80 | 0.04 | 0.00 |
| Br101 | 3.86 | −2.40 −0.79 −2.92 | 0.03 | 0.00 |
| Br63 | 3.88 | 2.55 0.83 −2.81 | 0.04 | 0.00 |
| Br74 | 3.91 | 3.53 −1.68 −0.01 | 0.00 | −0.04 |
| Br110 | 4.01 | 0.50 −2.94 2.68 | 0.01 | −0.03 |
| As56 | 4.07 | −2.01 0.04 3.54 | 0.20 | 0.00 |

On the way, 2 of the magnetic ions' moments turned over, so this energy also has that change of spin order in it.

E_defect − E_perfect = −1459.1247 − (−1474.8769) = 15.752 eV.

With the second sampling of k the same atoms gave this.

```
   1 F= -.14591647E+04 E0= -.14591265E+04  d E =-.764025E-01  mag=    77.0002
```

There the difference is −1459.1265 − (−1474.8733) = 15.747 eV, which is the one used, as that mesh is denser. The error bar is √(0.005² + 1.172²), which is rounded to 1.17 eV.

Against the pure elements, E_f = 15.747 + (−13.062) = 2.69 ± 1.17 eV. It becomes 2.69 + (−1.29) = 1.40 eV when fixed by the rival phases. The first start shown for this charge has a formation energy lower by 0.670 eV, and that one counts.

#### The Br interstitial, from void 4

##### Charge 0, from void 7

VASP printed this energy after each step of the relaxation, in eV, and then these last iterations.

```
   1 F= -.14838470E+04 E0= -.14838088E+04  d E =-.763936E-01  mag=    90.9953
   1 F= -.14871875E+04 E0= -.14871596E+04  d E =-.148719E+04  mag=    90.9994
   2 F= -.14878256E+04 E0= -.14877958E+04  d E =-.148783E+04  mag=    90.9989
   3 F= -.14880344E+04 E0= -.14880039E+04  d E =-.148803E+04  mag=    90.9988
   4 F= -.14881553E+04 E0= -.14881242E+04  d E =-.148816E+04  mag=    90.9989
   5 F= -.14882225E+04 E0= -.14881911E+04  d E =-.148822E+04  mag=    90.9991
   1 F= -.14882226E+04 E0= -.14881910E+04  d E =-.631843E-01  mag=    91.0005
   1 F= -.14882638E+04 E0= -.14882340E+04  d E =-.148826E+04  mag=    91.0000
   2 F= -.14882805E+04 E0= -.14882531E+04  d E =-.148828E+04  mag=    91.0000
   3 F= -.14882893E+04 E0= -.14882628E+04  d E =-.148829E+04  mag=    91.0000
   4 F= -.14882951E+04 E0= -.14882703E+04  d E =-.148830E+04  mag=    91.0000
   5 F= -.14882969E+04 E0= -.14882736E+04  d E =-.148830E+04  mag=    91.0000
   6 F= -.14882996E+04 E0= -.14882777E+04  d E =-.148830E+04  mag=    91.0000
   7 F= -.14883025E+04 E0= -.14882820E+04  d E =-.148830E+04  mag=    91.0000
   8 F= -.14883048E+04 E0= -.14882849E+04  d E =-.148830E+04  mag=    91.0000
   9 F= -.14883070E+04 E0= -.14882894E+04  d E =-.148831E+04  mag=    91.0000
  10 F= -.14883121E+04 E0= -.14882973E+04  d E =-.148831E+04  mag=    91.0000
  11 F= -.14883184E+04 E0= -.14883044E+04  d E =-.148832E+04  mag=    91.0000
  12 F= -.14883183E+04 E0= -.14883093E+04  d E =-.148832E+04  mag=    91.0000
  13 F= -.14883271E+04 E0= -.14883167E+04  d E =-.148833E+04  mag=    91.0000
  14 F= -.14883305E+04 E0= -.14883220E+04  d E =-.148833E+04  mag=    91.0000
  15 F= -.14883181E+04 E0= -.14883161E+04  d E =-.148832E+04  mag=    91.0000
  16 F= -.14883347E+04 E0= -.14883281E+04  d E =-.148833E+04  mag=    91.0000
  17 F= -.14883362E+04 E0= -.14883305E+04  d E =-.148834E+04  mag=    91.0000
  18 F= -.14883246E+04 E0= -.14883229E+04  d E =-.148832E+04  mag=    91.0000
  19 F= -.14883399E+04 E0= -.14883358E+04  d E =-.148834E+04  mag=    91.0000
   1 F= -.14883396E+04 E0= -.14883354E+04  d E =-.836929E-02  mag=    91.0000

       N       E                     dE             d eps       ncg     rms          rms(c)
...
DAV:   3    -0.148843837454E+04    0.51559E+00   -0.43766E-01 25875   0.339E+00    0.227E+00
DAV:   4    -0.148832766745E+04    0.11071E+00   -0.35170E-01 24750   0.228E+00    0.963E-01
DAV:   5    -0.148833830835E+04   -0.10641E-01   -0.11630E-01 25200   0.718E-01    0.562E-01
DAV:   6    -0.148833963364E+04   -0.13253E-02   -0.17731E-02 29760   0.236E-01    0.374E-01
DAV:   7    -0.148833961764E+04    0.16001E-04   -0.60294E-03 25500   0.148E-01    0.209E-01
DAV:   8    -0.148833961707E+04    0.56429E-06   -0.17176E-03 21585   0.823E-02
   1 F= -.14883396E+04 E0= -.14883354E+04  d E =-.836929E-02  mag=    91.0000

  free  energy   TOTEN  =     -1488.33961707 eV
  energy  without entropy=    -1488.33124778  energy(sigma->0) =    -1488.33543243
```

It started from PET-OMat's structure, slightly shaken. In 27 steps F fell by 4.49 eV, E0 ended at −1488.3354 eV, and the largest force ended at 0.023 eV/Å. The cell's moment is 91.00 μB, against 92.00 without the defect. The last 21 of those steps, a run of their own, and the second sampling of k took 326 min of wall time on 60 CPU cores.

Its atoms are Li 1 to 24, Cr 25 to 48, As 49 to 60 and Br 61 to 121. These are the relaxed atoms nearest to the defect, and any others that moved far, with the moments that VASP found in their spheres.

| Atom | From the defect (Å) | Offset x, y, z (Å) | Moved (Å) | Moment (μB) |
|---|---|---|---|---|
| Br121 (the defect's) | 0.00 | 0.00 0.00 0.00 |  | −0.09 |
| Cr42 | 2.51 | −1.41 −0.58 1.99 | 0.24 | 3.40 |
| Cr41 | 2.61 | 0.24 −0.33 −2.58 | 0.29 | 3.42 |
| As56 | 2.68 | 1.35 0.93 2.12 | 0.99 | −0.14 |
| As58 | 3.29 | −1.17 −2.94 0.89 | 0.16 | −0.26 |
| Br101 | 3.40 | −3.32 0.59 0.46 | 0.15 | −0.04 |
| Br64 | 3.42 | −0.50 2.13 −2.63 | 0.49 | −0.04 |
| Br104 | 3.53 | −2.17 −1.21 −2.51 | 0.30 | −0.04 |
| Br96 | 3.60 | 2.67 0.50 −2.37 | 0.16 | −0.04 |
| As57 | 3.65 | 0.88 −1.14 3.35 | 0.25 | −0.18 |
| Br106 | 3.79 | 1.01 −2.77 −2.38 | 0.15 | −0.04 |
| Cr40 | 4.01 | 3.33 −0.45 2.18 | 0.27 | 3.42 |
| Cr44 | 4.03 | 1.25 −3.38 1.80 | 0.08 | 3.47 |
| Br111 | 4.04 | 3.21 −2.42 0.42 | 0.08 | −0.02 |
| Cr26 | 4.11 | 0.24 3.11 2.67 | 0.48 | 3.50 |
| As54 | 4.95 | 2.61 3.91 1.55 | 0.51 | −0.04 |
| As49 | 5.13 | 2.86 2.31 3.57 | 0.85 | −0.20 |
| As59 | 5.36 | −0.94 −4.33 3.00 | 0.38 | −0.10 |
| Cr48 | 6.15 | 4.91 2.99 2.20 | 0.48 | 3.46 |

These pairs are much closer than any of their kind in the perfect crystal: As–Br at 2.68 Å.

E_defect − E_perfect = −1488.3354 − (−1474.8769) = −13.459 eV.

With the second sampling of k the same atoms gave this.

```
   1 F= -.14883360E+04 E0= -.14883320E+04  d E =-.789757E-02  mag=    91.0001
```

There the difference is −1488.3320 − (−1474.8733) = −13.459 eV, which is the one used, as that mesh is denser. The error bar is √(0.000² + 0.001²), which is rounded to 0.01 eV.

Against the pure elements, E_f = −13.459 − (−13.062) = −0.40 ± 0.01 eV. It becomes −0.40 − (−1.29) = 0.89 eV when fixed by the rival phases.

##### Charge 0, another start

VASP printed this energy after each step of the relaxation, in eV, and then these last iterations.

```
   1 F= -.14774690E+04 E0= -.14774386E+04  d E =-.608923E-01  mag=    91.0084
   1 F= -.14831923E+04 E0= -.14831559E+04  d E =-.148319E+04  mag=    91.0006
   2 F= -.14850429E+04 E0= -.14850034E+04  d E =-.148504E+04  mag=    91.0015
   1 F= -.14850427E+04 E0= -.14850033E+04  d E =-.788731E-01  mag=    91.0004
   1 F= -.14858579E+04 E0= -.14858208E+04  d E =-.148586E+04  mag=    83.0428
   2 F= -.14861956E+04 E0= -.14861800E+04  d E =-.148620E+04  mag=    82.9978
   3 F= -.14863036E+04 E0= -.14862914E+04  d E =-.148630E+04  mag=    83.0001
   4 F= -.14864959E+04 E0= -.14864857E+04  d E =-.148650E+04  mag=    83.0028
   5 F= -.14866445E+04 E0= -.14866376E+04  d E =-.148664E+04  mag=    83.0002
   6 F= -.14868072E+04 E0= -.14868054E+04  d E =-.148681E+04  mag=    83.0003
   7 F= -.14867058E+04 E0= -.14867051E+04  d E =-.148671E+04  mag=    83.0006
   8 F= -.14869826E+04 E0= -.14869806E+04  d E =-.148698E+04  mag=    82.9998
   9 F= -.14871705E+04 E0= -.14871687E+04  d E =-.148717E+04  mag=    83.0001
  10 F= -.14872519E+04 E0= -.14872496E+04  d E =-.148725E+04  mag=    83.0004
  11 F= -.14873587E+04 E0= -.14873556E+04  d E =-.148736E+04  mag=    83.0010
  12 F= -.14874055E+04 E0= -.14874026E+04  d E =-.148741E+04  mag=    83.0003
  13 F= -.14874544E+04 E0= -.14874523E+04  d E =-.148745E+04  mag=    83.0003
  14 F= -.14874730E+04 E0= -.14874710E+04  d E =-.148747E+04  mag=    83.0001
   1 F= -.14874730E+04 E0= -.14874710E+04  d E =-.412752E-02  mag=    83.0000
   1 F= -.14874844E+04 E0= -.14874830E+04  d E =-.285124E-02  mag=    91.0021
   1 F= -.14875005E+04 E0= -.14874987E+04  d E =-.148750E+04  mag=    91.0000
   2 F= -.14875083E+04 E0= -.14875064E+04  d E =-.148751E+04  mag=    91.0000
   3 F= -.14875147E+04 E0= -.14875128E+04  d E =-.148751E+04  mag=    91.0000
   4 F= -.14875192E+04 E0= -.14875172E+04  d E =-.148752E+04  mag=    91.0000
   5 F= -.14875215E+04 E0= -.14875196E+04  d E =-.148752E+04  mag=    91.0000
   1 F= -.14875229E+04 E0= -.14875211E+04  d E =-.370342E-02  mag=    91.0000
   1 F= -.14875171E+04 E0= -.14875157E+04  d E =-.274416E-02  mag=    91.0000

       N       E                     dE             d eps       ncg     rms          rms(c)
...
DAV:  11    -0.148751983557E+04    0.70760E-03   -0.25358E-02 25312   0.259E-01    0.408E-01
DAV:  12    -0.148751879965E+04    0.10359E-02   -0.33468E-03 23600   0.136E-01    0.316E-01
DAV:  13    -0.148751632900E+04    0.24706E-02   -0.61706E-03 21912   0.249E-01    0.147E-01
DAV:  14    -0.148751671848E+04   -0.38948E-03   -0.66858E-03 21760   0.130E-01    0.114E-01
DAV:  15    -0.148751699955E+04   -0.28107E-03   -0.15576E-03 18552   0.667E-02    0.698E-02
DAV:  16    -0.148751706434E+04   -0.64785E-04   -0.19618E-04 11376   0.512E-02
   1 F= -.14875171E+04 E0= -.14875157E+04  d E =-.274416E-02  mag=    91.0000

  free  energy   TOTEN  =     -1487.51706434 eV
  energy  without entropy=    -1487.51432018  energy(sigma->0) =    -1487.51569226
```

It started from PET-MAD's structure, slightly shaken. In 27 steps F fell by 10.05 eV, E0 ended at −1487.5157 eV, and the largest force ended at 0.071 eV/Å. The cell's moment is 91.00 μB, against 92.00 without the defect. The last 8 of those steps, a run of their own, took 450 min of wall time on 16 CPU cores.

Its atoms are Li 1 to 24, Cr 25 to 48, As 49 to 60 and Br 61 to 121. These are the relaxed atoms nearest to the defect, and any others that moved far, with the moments that VASP found in their spheres.

| Atom | From the defect (Å) | Offset x, y, z (Å) | Moved (Å) | Moment (μB) |
|---|---|---|---|---|
| Br121 (the defect's) | 0.00 | 0.00 0.00 0.00 |  | −0.08 |
| Cr48 | 2.44 | −0.51 −2.18 0.98 | 1.03 | 3.51 |
| Cr44 | 2.49 | 0.26 1.47 2.00 | 0.37 | 3.37 |
| Br91 | 3.15 | 2.02 −2.29 0.77 | 1.74 | −0.08 |
| As58 | 3.23 | −2.11 2.15 1.15 | 0.45 | −0.23 |
| Br106 | 3.24 | 0.27 1.93 −2.59 | 0.33 | −0.04 |
| Cr45 | 3.24 | −2.11 0.97 −2.26 | 0.27 | 3.53 |
| Br116 | 3.27 | −1.45 −1.54 −2.49 | 0.30 | −0.04 |
| Br111 | 3.34 | 2.35 2.28 0.67 | 0.25 | −0.03 |
| As54 | 3.57 | −2.94 −1.28 1.57 | 0.67 | −0.05 |
| As59 | 3.64 | −1.89 0.47 3.07 | 0.51 | −0.09 |
| Br118 | 4.07 | 2.09 −0.07 3.49 | 0.17 | −0.01 |
| Br114 | 4.27 | 3.68 0.22 −2.15 | 0.11 | −0.04 |
| Br94 | 4.44 | 2.01 −3.06 −2.51 | 0.40 | −0.04 |
| Cr38 | 4.92 | 2.59 −2.69 3.20 | 1.09 | 3.36 |
| As57 | 5.05 | 0.18 3.68 3.45 | 0.35 | −0.22 |
| Br98 | 5.14 | 0.31 −3.59 3.67 | 0.48 | −0.01 |
| Cr42 | 5.44 | −2.17 4.32 2.48 | 0.31 | 3.47 |
| As56 | 5.61 | 0.14 5.39 1.54 | 0.30 | −0.08 |
| As50 | 6.14 | 3.45 −4.82 1.58 | 0.40 | −0.11 |
| Cr30 | 6.47 | 1.16 −5.86 2.48 | 0.34 | 3.54 |
| Br99 | 7.21 | 2.94 −3.09 5.82 | 0.43 | −0.06 |
| As51 | 8.20 | 3.69 −6.51 3.35 | 0.32 | −0.22 |

These pairs are much closer than any of their kind in the perfect crystal: As–Br at 3.02 Å.

E_defect − E_perfect = −1487.5157 − (−1474.8769) = −12.639 eV.

The error bar lacks the part for the sampling of k, which wasn't measured. The error bar is √(0.000² + 0.012²), which is rounded to 0.01 eV.

Against the pure elements, E_f = −12.639 − (−13.062) = 0.42 ± 0.01 eV. It becomes 0.42 − (−1.29) = 1.71 eV when fixed by the rival phases. The first start shown for this charge has a formation energy lower by 0.820 eV, and that one counts.

#### The Br-on-As antisite, on site As2

##### Charge 0, from As3

VASP printed this energy after each step of the relaxation, in eV, and then these last iterations.

```
   1 F= -.14744264E+04 E0= -.14743981E+04  d E =-.566507E-01  mag=    91.9982
   1 F= -.14748194E+04 E0= -.14747879E+04  d E =-.147482E+04  mag=    92.0003
   2 F= -.14749108E+04 E0= -.14748770E+04  d E =-.147491E+04  mag=    92.0001
   3 F= -.14749368E+04 E0= -.14749015E+04  d E =-.147494E+04  mag=    91.9999
   4 F= -.14749522E+04 E0= -.14749159E+04  d E =-.147495E+04  mag=    91.9998
   5 F= -.14749594E+04 E0= -.14749230E+04  d E =-.147496E+04  mag=    92.0000
   6 F= -.14749684E+04 E0= -.14749319E+04  d E =-.147497E+04  mag=    92.0001
   7 F= -.14749715E+04 E0= -.14749350E+04  d E =-.147497E+04  mag=    92.0000
   8 F= -.14749728E+04 E0= -.14749364E+04  d E =-.147497E+04  mag=    92.0000
   9 F= -.14749696E+04 E0= -.14749335E+04  d E =-.147497E+04  mag=    92.0000
   1 F= -.14749697E+04 E0= -.14749335E+04  d E =-.722747E-01  mag=    92.0006
   1 F= -.14749741E+04 E0= -.14749380E+04  d E =-.147497E+04  mag=    92.0000
   2 F= -.14749745E+04 E0= -.14749383E+04  d E =-.147497E+04  mag=    92.0000
   1 F= -.14749756E+04 E0= -.14749394E+04  d E =-.724619E-01  mag=    92.0000
   1 F= -.14749752E+04 E0= -.14749390E+04  d E =-.724292E-01  mag=    92.0000

       N       E                     dE             d eps       ncg     rms          rms(c)
...
DAV:   5    -0.147498563524E+04    0.87643E-05   -0.64672E-02 24952   0.508E-01    0.381E-01
DAV:   6    -0.147498345950E+04    0.21757E-02   -0.69186E-03 25064   0.227E-01    0.256E-01
DAV:   7    -0.147497999671E+04    0.34628E-02   -0.25732E-03 20096   0.174E-01    0.171E-01
DAV:   8    -0.147497586938E+04    0.41273E-02   -0.43401E-03 21624   0.208E-01    0.110E-01
DAV:   9    -0.147497517306E+04    0.69632E-03   -0.60271E-03 21336   0.131E-01    0.111E-01
DAV:  10    -0.147497517532E+04   -0.22568E-05   -0.17992E-03 16672   0.677E-02
   1 F= -.14749752E+04 E0= -.14749390E+04  d E =-.724292E-01  mag=    92.0000

  free  energy   TOTEN  =     -1474.97517532 eV
  energy  without entropy=    -1474.90274608  energy(sigma->0) =    -1474.93896070
```

It started from PET-OMat's structure, slightly shaken. In 15 steps F fell by 0.55 eV, E0 ended at −1474.9390 eV, and the largest force ended at 0.021 eV/Å. The cell's moment is 92.00 μB, against 92.00 without the defect. The last 5 of those steps, a run of their own, and the second sampling of k took 281 min of wall time on 16 CPU cores.

Its atoms are Li 1 to 24, Cr 25 to 48, As 49 to 59 and Br 60 to 120. These are the relaxed atoms nearest to the defect, and any others that moved far, with the moments that VASP found in their spheres.

| Atom | From the defect (Å) | Offset x, y, z (Å) | Moved (Å) | Moment (μB) |
|---|---|---|---|---|
| Br90 (the defect's) | 0.00 | 0.00 0.00 0.00 | 0.28 | −0.09 |
| Cr40 | 2.63 | 1.94 1.13 −1.38 | 0.33 | 3.41 |
| Cr42 | 2.64 | −2.10 1.06 −1.20 | 0.37 | 3.54 |
| Cr44 | 2.65 | 0.24 −2.23 −1.41 | 0.19 | 3.40 |
| Cr39 | 3.43 | 0.21 1.05 3.26 | 0.41 | 3.51 |
| As56 | 3.46 | −0.11 2.58 −2.30 | 0.68 | −0.18 |
| As57 | 3.53 | −2.09 −1.47 −2.43 | 0.15 | −0.27 |
| Br110 | 3.63 | 0.95 −1.39 3.21 | 0.14 | −0.04 |
| Br111 | 3.69 | 2.20 −1.08 −2.76 | 0.11 | −0.01 |
| As49 | 3.70 | 1.26 3.47 −0.29 | 0.15 | −0.10 |
| As58 | 3.75 | −2.03 −3.12 −0.45 | 0.05 | −0.12 |
| Br108 | 3.81 | 3.80 0.02 0.27 | 0.20 | −0.02 |
| Br118 | 3.83 | 2.09 −3.19 0.31 | 0.05 | −0.02 |
| Br109 | 3.84 | −2.20 0.22 3.14 | 0.05 | −0.04 |

E_defect − E_perfect = −1474.9390 − (−1474.8769) = −0.062 eV.

With the second sampling of k the same atoms gave this.

```
   1 F= -.14749706E+04 E0= -.14749338E+04  d E =-.736012E-01  mag=    92.0005
```

There the difference is −1474.9338 − (−1474.8733) = −0.060 eV, which is the one used, as that mesh is denser. The error bar is √(0.002² + 0.003²), which is rounded to 0.01 eV.

Against the pure elements, E_f = −0.060 + (−14.594) − (−13.062) = −1.59 ± 0.01 eV. It becomes −1.59 + (0.08) − (−1.29) = −0.23 eV when fixed by the rival phases.

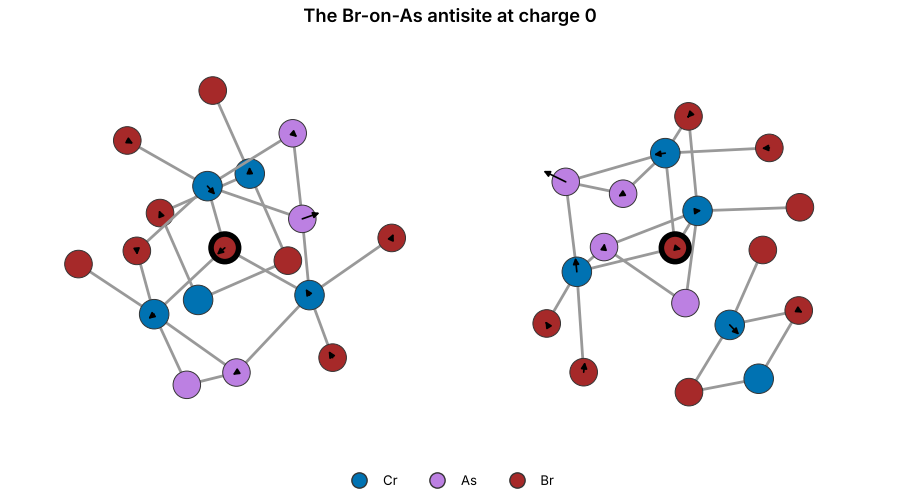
The relaxed atoms within 4.5 Å of the Br-on-As antisite at charge 0, in two views. The defect's own atom has a thick black ring. An arrow starts at an atom's new place and shows the move that brought it there, at true scale, where that is over 0.1 Å.

##### Charge 0, another start

VASP printed this energy after each step of the relaxation, in eV, and then these last iterations.

```
   1 F= -.14693771E+04 E0= -.14693506E+04  d E =-.530395E-01  mag=    92.0032
   1 F= -.14719251E+04 E0= -.14718960E+04  d E =-.147193E+04  mag=    91.9997
   2 F= -.14733760E+04 E0= -.14733436E+04  d E =-.147338E+04  mag=    92.0003
   3 F= -.14739413E+04 E0= -.14739043E+04  d E =-.147394E+04  mag=    91.9996
   4 F= -.14741137E+04 E0= -.14740757E+04  d E =-.147411E+04  mag=    91.9995
   5 F= -.14742282E+04 E0= -.14741895E+04  d E =-.147423E+04  mag=    91.9969
   6 F= -.14743882E+04 E0= -.14743504E+04  d E =-.147439E+04  mag=    92.0000
   7 F= -.14745692E+04 E0= -.14745327E+04  d E =-.147457E+04  mag=    92.0001
   8 F= -.14747487E+04 E0= -.14747120E+04  d E =-.147475E+04  mag=    92.0000
   1 F= -.14747488E+04 E0= -.14747122E+04  d E =-.731072E-01  mag=    91.9971
   1 F= -.14748267E+04 E0= -.14747895E+04  d E =-.742433E-01  mag=    92.0000
   1 F= -.14748535E+04 E0= -.14748162E+04  d E =-.746488E-01  mag=    92.0000
   1 F= -.14748706E+04 E0= -.14748332E+04  d E =-.747919E-01  mag=    92.0000
   1 F= -.14748769E+04 E0= -.14748394E+04  d E =-.748436E-01  mag=    92.0000

       N       E                     dE             d eps       ncg     rms          rms(c)
...
DAV:   8    -0.147488570459E+04    0.12534E-01   -0.14683E-02 26272   0.437E-01    0.421E-01
DAV:   9    -0.147487875027E+04    0.69543E-02   -0.17884E-02 24840   0.321E-01    0.251E-01
DAV:  10    -0.147487830936E+04    0.44091E-03   -0.12403E-02 24168   0.186E-01    0.204E-01
DAV:  11    -0.147487775668E+04    0.55267E-03   -0.12957E-03 18136   0.861E-02    0.150E-01
DAV:  12    -0.147487695426E+04    0.80242E-03   -0.16761E-03 18488   0.110E-01    0.992E-02
DAV:  13    -0.147487686980E+04    0.84461E-04   -0.19562E-03 18888   0.852E-02
   1 F= -.14748769E+04 E0= -.14748394E+04  d E =-.748436E-01  mag=    92.0000

  free  energy   TOTEN  =     -1474.87686980 eV
  energy  without entropy=    -1474.80202618  energy(sigma->0) =    -1474.83944799
```

It started from PET-MAD's structure, slightly shaken. In 14 steps F fell by 5.50 eV, E0 ended at −1474.8394 eV, and the largest force ended at 0.069 eV/Å. The cell's moment is 92.00 μB, against 92.00 without the defect. The last 5 of those steps, a run of their own, took 450 min of wall time on 16 CPU cores.

Its atoms are Li 1 to 24, Cr 25 to 48, As 49 to 59 and Br 60 to 120. These are the relaxed atoms nearest to the defect, and any others that moved far, with the moments that VASP found in their spheres.

| Atom | From the defect (Å) | Offset x, y, z (Å) | Moved (Å) | Moment (μB) |
|---|---|---|---|---|
| Br90 (the defect's) | 0.00 | 0.00 0.00 0.00 | 0.61 | −0.09 |
| Cr42 | 2.63 | −1.94 −1.12 1.38 | 0.06 | 3.41 |
| Cr26 | 2.65 | −0.29 2.24 1.40 | 0.14 | 3.42 |
| Cr40 | 2.66 | 2.16 −1.00 1.19 | 0.50 | 3.52 |
| Cr41 | 3.39 | −0.25 −1.05 −3.22 | 0.11 | 3.51 |
| As56 | 3.44 | 0.06 −2.56 2.29 | 0.82 | −0.23 |
| As49 | 3.49 | 2.08 1.44 2.40 | 0.41 | −0.24 |
| Br63 | 3.60 | −0.99 1.39 −3.17 | 0.21 | −0.04 |
| As54 | 3.68 | 2.01 3.06 0.40 | 0.21 | −0.12 |
| Br67 | 3.71 | −2.31 1.13 2.67 | 0.07 | −0.01 |
| As57 | 3.73 | −1.34 −3.47 0.26 | 0.42 | −0.10 |
| Br96 | 3.79 | 2.17 −0.22 −3.10 | 0.07 | −0.04 |
| Br101 | 3.82 | −3.81 −0.03 −0.33 | 0.08 | −0.02 |
| Br60 | 4.03 | −2.20 3.36 −0.31 | 0.07 | −0.03 |
| Cr44 | 4.73 | 0.87 −4.54 0.97 | 0.42 | 3.40 |
| Br108 | 5.28 | 4.06 −2.09 2.66 | 0.36 | −0.05 |
| Cr39 | 5.63 | 0.65 −1.02 5.50 | 0.32 | 3.50 |

E_defect − E_perfect = −1474.8394 − (−1474.8769) = 0.037 eV.

The error bar lacks the part for the sampling of k, which wasn't measured. The error bar is √(0.000² + 0.005²), which is rounded to 0.01 eV.

Against the pure elements, E_f = 0.037 + (−14.594) − (−13.062) = −1.50 ± 0.01 eV. It becomes −1.50 + (0.08) − (−1.29) = −0.13 eV when fixed by the rival phases. The first start shown for this charge has a formation energy lower by 0.098 eV, and that one counts.

### All the formation energies

| Defect | fixed by the rival phases (eV) | Error bar (eV) |
|---|---|---|
| Li vacancy | 0.86 | 0.01 |
| Li interstitial | −0.08 | 0.01 |
| Li-on-Cr antisite | 0.68 | 0.01 |
| Cr vacancy | 0.73 | 0.01 |
| Cr interstitial | 0.82 | 0.03 |
| Cr-on-Li antisite | −0.23 | 0.01 |
| Cr-on-As antisite | 2.20 | 0.08 |
| As vacancy | 1.36 | 0.01 |
| As interstitial | 0.13 | 0.08 |
| As-on-Cr antisite | 0.17 | 0.01 |
| As-on-Br antisite | 0.81 | 0.01 |
| Br vacancy | 0.73 | 0.01 |
| Br interstitial | 0.89 | 0.01 |
| Br-on-As antisite | −0.23 | 0.01 |

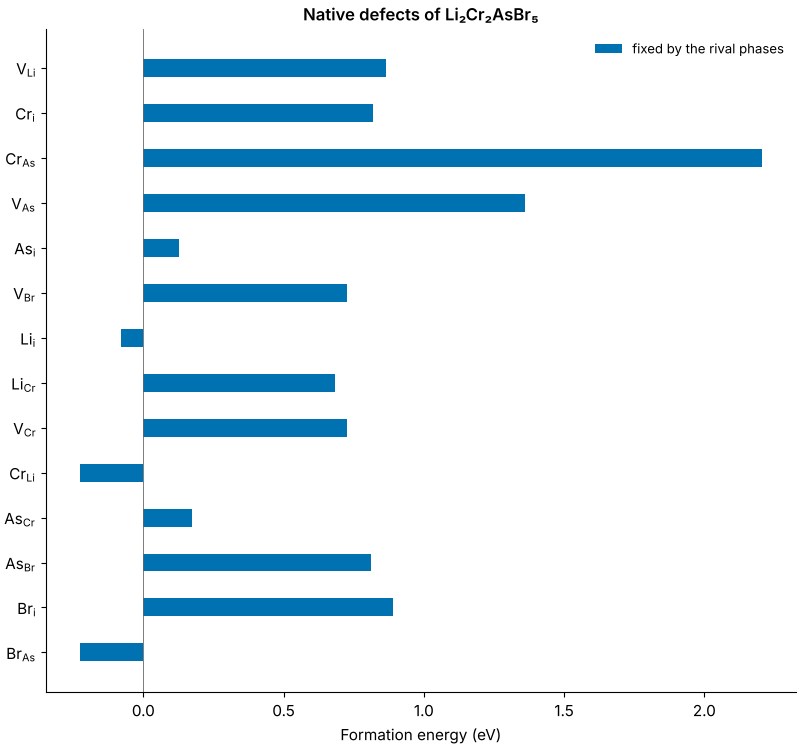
Each defect's formation energy at the chemical potentials that the rival phases calculated here fix. V is a vacancy. A subscript i marks an interstitial. A pair of elements is an atom of the first on a site of the second.

### Disorder that keeps the composition

A set of defects that keeps the composition has an energy that depends on no chemical potential. Its members are far apart. In its error bar their changes with k add with their signs.

| Set | Defects | Their E_f against the pure elements (eV) | Sum (eV) | For each defect (eV) |
|---|---|---|---|---|
| Li–Cr exchange | Li-on-Cr antisite, Cr-on-Li antisite | (0.54) + (−0.08) | 0.46 ± 0.01 | 0.23 |
| As–Br exchange | As-on-Br antisite, Br-on-As antisite | (2.18) + (−1.59) | 0.59 ± 0.02 | 0.29 |
| Li Frenkel pair | Li vacancy, Li interstitial | (2.90) + (−2.11) | 0.79 ± 0.01 | 0.39 |
| As Frenkel pair | As vacancy, As interstitial | (1.28) + (0.20) | 1.49 ± 0.09 | 0.74 |
| Cr Frenkel pair | Cr vacancy, Cr interstitial | (2.62) + (−1.07) | 1.55 ± 0.04 | 0.77 |
| Br Frenkel pair | Br vacancy, Br interstitial | (2.02) + (−0.40) | 1.62 ± 0.01 | 0.81 |
| Schottky set | As vacancy, 5 × Br vacancy, 2 × Cr vacancy, 2 × Li vacancy | (1.28) + 5 × (2.02) + 2 × (2.62) + 2 × (2.90), with 10 atoms returned to the crystal at −1.422 each | 8.17 ± 0.02 | 0.82 |
| Cr–As exchange | Cr-on-As antisite, As-on-Cr antisite | (0.24) + (2.14) | 2.38 ± 0.08 | 1.19 |

### Limits

The supercell has 120 atoms, and no larger one was tried. Each kind was calculated on one site, from one start, except for the few that were started again, where the lowest formation energy counts. Clusters and impurities are left out, so the cheapest defect is only that among defects of single atoms. The crystal has covalent As–As bonds, so a defect of a whole bonded group, which wasn't tried, could be cheaper. Of the 14 states that count, 1 hadn't finished relaxing. The error bars cover the k-points, and the unfinished relaxation, and leave out the cell's size, the functional and any lower minimum that no start found. The filling of the shells with U wasn't controlled, so part of an energy's change with k may be a change of filling. Spin–orbit coupling is left out. The balance between an ion's charges, and so the levels and chemical potentials, depends on U. The ions' moments start parallel. A Hubbard term is added, with U − J = 2.1 eV on the d shell of Cr (fitted so that the shell has HSE06's moment in polymorph S634), in the crystal and in every phase that holds that element. The study of this polymorph's magnetism, in our DFT code with its own U and with the cell relaxed again, finds a gap, so real defects may be charged, which these runs leave out.
